# Simulated properties of RbMg2Tl4HgI10, polymorph F3

The nominal charges in RbMg2Tl4HgI10 are Rb +1, Mg +2, Tl +1, Hg +1 and I -1. A structure search gave the polymorphs and their orderings their names. “The learned potential” is the interatomic potential of that search. Our DFT code, like VASP, is a plane-wave DFT code. These logs supplement a report on the compound, whose other calculations supply the inputs that aren't derived here.

F3-1, one ordering of polymorph F3, as relaxed in r²SCAN+rVV10 with no U, in fractional coordinates:
P1; a 10.553, b 10.570, c 12.930, α 89.8, β 89.5, γ 76.8
Rb 0.740 0.241 0.508
Rb 0.250 0.723 0.510
Mg 0.991 0.989 0.771
Mg 0.994 0.986 0.259
Mg 0.495 0.480 0.784
Mg 0.444 0.430 0.153
Tl 0.597 0.864 0.281
Tl 0.383 0.085 0.750
Tl 0.876 0.586 0.284
Tl 0.098 0.374 0.751
Tl 0.775 0.225 0.019
Tl 0.733 0.722 0.606
Tl 0.741 0.737 0.899
Tl 0.251 0.231 0.392
Hg 0.314 0.818 0.018
Hg 0.149 0.668 0.015
I 0.093 0.102 0.930
I 0.558 0.208 0.252
I 0.435 0.742 0.763
I 0.892 0.882 0.425
I 0.000 0.480 0.514
I 0.992 0.497 0.011
I 0.499 0.993 0.516
I 0.487 0.971 0.015
I 0.257 0.923 0.271
I 0.725 0.050 0.778
I 0.228 0.535 0.263
I 0.760 0.425 0.774
I 0.940 0.250 0.256
I 0.394 0.378 0.619
I 0.611 0.579 0.099
I 0.048 0.725 0.759
I 0.392 0.360 0.945
I 0.597 0.585 0.425
I 0.875 0.893 0.099
I 0.097 0.087 0.603
Rb has 10 I at 3.75–4.30 Å; Mg has 4 I at 2.70–2.87 Å; Tl has 7 to 9 I at 3.26–4.08 Å (uncounted ones from 4.11); Hg has 1 I at 2.71–2.73 Å.
By those neighbours, the Rb polyhedra share corners and edges with one another and form sheets; the Mg polyhedra share corners with one another and form isolated groups; the Tl polyhedra share corners, edges and faces with one another and form a three-dimensional network; no two Hg share an anion. All the bonds between cations and anions together form a three-dimensional network.

F3-3, an ordering of polymorph F3, as relaxed in r²SCAN+rVV10 with no U, in fractional coordinates:
P1; a 10.575, b 10.603, c 12.910, α 89.8, β 89.7, γ 76.8
Rb 0.739 0.242 0.509
Rb 0.247 0.238 0.394
Mg 0.992 0.983 0.772
Mg 0.993 0.983 0.260
Mg 0.492 0.481 0.786
Mg 0.442 0.436 0.156
Tl 0.289 0.749 0.504
Tl 0.600 0.865 0.278
Tl 0.382 0.086 0.753
Tl 0.879 0.586 0.284
Tl 0.095 0.374 0.752
Tl 0.770 0.222 0.018
Tl 0.736 0.719 0.609
Tl 0.743 0.734 0.898
Hg 0.312 0.817 0.016
Hg 0.149 0.668 0.013
I 0.091 0.100 0.930
I 0.557 0.211 0.250
I 0.437 0.743 0.763
I 0.891 0.879 0.425
I 0.983 0.474 0.517
I 0.993 0.495 0.013
I 0.495 0.983 0.518
I 0.487 0.970 0.014
I 0.257 0.924 0.269
I 0.726 0.045 0.775
I 0.229 0.548 0.267
I 0.756 0.422 0.778
I 0.934 0.247 0.253
I 0.389 0.381 0.620
I 0.612 0.579 0.099
I 0.050 0.721 0.756
I 0.390 0.363 0.948
I 0.591 0.589 0.424
I 0.875 0.890 0.099
I 0.097 0.083 0.605
Rb has 8 or 10 I at 3.63–4.18 Å; Mg has 4 I at 2.70–2.88 Å; Tl has 7 to 9 I at 3.30–4.14 Å (uncounted ones from 4.00); Hg has 1 I at 2.72–2.73 Å.
By those neighbours, the Rb polyhedra share faces with one another and form chains; the Mg polyhedra share corners with one another and form isolated groups; the Tl polyhedra share corners, edges and faces with one another and form a three-dimensional network; no two Hg share an anion. All the bonds between cations and anions together form a three-dimensional network.

A calculation below may use another cell or other axes, or relax the structure again.

## Charges and bonding of RbMg2Tl4HgI10 in polymorph F3

Values are for ordering F3-1 (P1) alone. It stands for 90% of this polymorph's weight at 300 K, which includes any orderings that have no DFT of their own.

Bader's analysis divides space at the surfaces across which the electron density has no gradient, so that each nucleus has a basin. The basins were found in the density of all electrons, rebuilt from the projector-augmented waves, with the weights of Yu and Trinkle in critic2. The smooth valence density was then added up in them, since a grid can't resolve the cusps at the nuclei.

The cell has 36 atoms, and these vectors in Å, which fix the axes x, y and z and all fractional coordinates: a₁ = (10.5530, -0.0032, 0.0038); a₂ = (2.4129, 10.2908, -0.0005); a₃ = (0.0990, 0.0281, 12.9300). The density is that of r²SCAN+rVV10 in VASP at 600 eV, on a 2×2×2 mesh of k-points, and is tabulated on a grid of 180×180×216 points.

```
       N       E                     dE             d eps       ncg     rms          rms(c)
DAV:   1    -0.108719144296E+04   -0.10872E+04   -0.10061E+01  4995   0.197E+01    0.742E+00
DAV:   2    -0.108697360937E+04    0.21783E+00   -0.30372E+00  5100   0.688E+00    0.720E+00
DAV:   3    -0.108685864099E+04    0.11497E+00   -0.28152E-01  5805   0.223E+00    0.593E+00
DAV:   4    -0.108672351209E+04    0.13513E+00   -0.12708E-01  5370   0.190E+00    0.783E-01
DAV:   5    -0.108672826862E+04   -0.47565E-02   -0.19890E-01  5355   0.993E-01    0.103E+00
DAV:   6    -0.108672631725E+04    0.19514E-02   -0.16682E-02  5955   0.448E-01    0.133E+00
DAV:   7    -0.108672575456E+04    0.56268E-03   -0.25533E-03  5895   0.172E-01    0.118E+00
DAV:   8    -0.108672273542E+04    0.30191E-02   -0.72123E-03  4365   0.328E-01    0.173E+00
DAV:   9    -0.108672272208E+04    0.13334E-04   -0.19053E-03  5475   0.150E-01    0.154E+00
DAV:  10    -0.108672283423E+04   -0.11214E-03   -0.30647E-04  4860   0.625E-02    0.192E+00
DAV:  11    -0.108672279744E+04    0.36782E-04   -0.43463E-05  4095   0.276E-02    0.176E+00
DAV:  12    -0.108672265215E+04    0.14529E-03   -0.29724E-04  4185   0.634E-02    0.107E+00
DAV:  13    -0.108672266140E+04   -0.92466E-05   -0.67271E-04  4620   0.926E-02    0.224E-01
DAV:  14    -0.108672267599E+04   -0.14590E-04   -0.10528E-04  3855   0.268E-02    0.236E-01
DAV:  15    -0.108672267235E+04    0.36437E-05   -0.48908E-06  2145   0.114E-02
   1 F= -.10867227E+04 E0= -.10867227E+04  d E =-.236704E-22
```

This is critic2's table, with the atoms in order of atomic number. Volumes are in bohr³, each of 0.14818 Å³. The last column has the valence electrons in each basin, and the columns cp, ncp and mult, which label the sites, aren't used. Nor are Pop and Lap, the sums of the whole density and its Laplacian, which the cusps spoil.

```
* Integrated atomic properties
# Integrable properties 1 to 4
# Id   cp   ncp   Name  Z   mult     Volume            Pop             Lap          electrons
  1    1    1      Mg   12  --   5.02513458E+01  1.02786750E+01  6.50204325E-02  4.05722989E-01
  2    2    2      Mg   12  --   5.00628744E+01  1.03949168E+01  5.38876325E-01  4.05056781E-01
  3    3    3      Mg   12  --   5.08118358E+01  1.02694296E+01 -4.75621446E-02  4.03149344E-01
  4    4    4      Mg   12  --   5.04755639E+01  1.04907272E+01  3.09353394E-01  4.02476805E-01
  5    5    5      Rb   37  --   2.09370325E+02  3.49766442E+01  1.90970859E-01  8.14983564E+00
  6    6    6      Rb   37  --   2.05053239E+02  3.82058767E+01  1.40799632E+00  8.15431363E+00
  7    7    7      I    53  --   3.44608010E+02  5.21288877E+01  2.91977242E-01  7.69594322E+00
  8    8    8      I    53  --   3.58584930E+02  5.18130425E+01 -1.16183334E+00  7.74282659E+00
  9    9    9      I    53  --   3.32146186E+02  5.20156544E+01  3.09898043E-01  7.72311231E+00
  10   10   10     I    53  --   3.45320669E+02  5.20584346E+01 -1.98570665E-01  7.74946734E+00
  11   11   11     I    53  --   3.21778376E+02  5.24801086E+01 -4.54488969E-01  7.63087528E+00
  12   12   12     I    53  --   2.99710696E+02  5.14743035E+01  1.25219333E+00  7.36981704E+00
  13   13   13     I    53  --   3.22693627E+02  5.19037092E+01 -3.60398502E-01  7.62721045E+00
  14   14   14     I    53  --   3.02557672E+02  5.19743270E+01 -3.14943077E-02  7.35422753E+00
  15   15   15     I    53  --   3.49263141E+02  5.20603330E+01  1.67142195E-01  7.71822288E+00
  16   16   16     I    53  --   3.43587155E+02  5.25176740E+01 -2.50530486E+00  7.74277911E+00
  17   17   17     I    53  --   3.53953645E+02  5.22425253E+01 -5.22203702E-01  7.72432468E+00
  18   18   18     I    53  --   3.34505073E+02  5.22175691E+01 -1.71279181E+00  7.73538634E+00
  19   19   19     I    53  --   3.55592886E+02  5.46995946E+01  9.76232858E-01  7.73120137E+00
  20   20   20     I    53  --   3.46034460E+02  5.52145678E+01 -3.85905859E-02  7.73896202E+00
  21   21   21     I    53  --   3.29666880E+02  5.33917631E+01 -2.52786442E-01  7.71992178E+00
  22   22   22     I    53  --   3.36278915E+02  5.21056055E+01 -2.16077749E-01  7.72917397E+00
  23   23   23     I    53  --   3.53461725E+02  5.22988268E+01 -3.30328001E-01  7.78391162E+00
  24   24   24     I    53  --   3.46236221E+02  5.20143352E+01  1.57064889E-01  7.63703872E+00
  25   25   25     I    53  --   3.23852984E+02  5.18162367E+01 -7.19418250E-01  7.70072842E+00
  26   26   26     I    53  --   3.46956075E+02  5.21505633E+01  4.75010900E-01  7.74545723E+00
  27   27   27     Hg   80  --   1.94559475E+02  7.75691931E+01  1.09159694E+00  1.96953737E+01
  28   28   28     Hg   80  --   1.93281867E+02  7.75930573E+01 -2.03243867E+00  1.97134350E+01
  29   29   29     Tl   81  --   2.10717622E+02  7.52450047E+01  3.44042605E-01  1.43850582E+01
  30   30   30     Tl   81  --   2.11673478E+02  8.57741390E+01  3.32085352E+00  1.43891444E+01
  31   31   31     Tl   81  --   2.12345393E+02  7.44724071E+01 -1.87367437E-01  1.43908263E+01
  32   32   32     Tl   81  --   2.12066864E+02  7.86296113E+01  1.04374929E-02  1.43881801E+01
  33   33   33     Tl   81  --   2.26489483E+02  7.54715331E+01  8.31673983E-03  1.43608378E+01
  34   34   34     Tl   81  --   2.16062497E+02  9.28309446E+01  1.13326429E-01  1.44110408E+01
  35   35   35     Tl   81  --   2.07297230E+02  7.97122151E+01 -2.70892257E-01  1.43875127E+01
  36   36   36     Tl   81  --   2.29220289E+02  7.64685609E+01  1.22371707E-02  1.43574477E+01
------------------------------------------------------------------------------------------------
  Sum                            9.47652871E+03  1.95696100E+03 -4.10111042E-11  3.26000000E+02
```

critic2 took 36.7 s, reading the grids included, with 16 threads (AMD EPYC).

The basins hold 326.000 of the cell's 326 valence electrons, and fill 1404.28 of its 1404.28 Å³. An atom's charge is the valence count that the calculation gives it, less the electrons N in its basin. Its radius is that of a sphere of the basin's volume.

| Site | Atoms | Fractional position | Valence | N | Charge (e) | Volume (Å³) | Radius (Å) |
| --- | --- | --- | --- | --- | --- | --- | --- |
| Rb1 | 1 | 0.740 0.241 0.508 | 9 | 8.150 | +0.850 | 31.03 | 1.95 |
| Rb2 | 1 | 0.250 0.723 0.510 | 9 | 8.154 | +0.846 | 30.39 | 1.94 |
| Mg1 | 1 | 0.991 0.989 0.771 | 2 | 0.406 | +1.594 | 7.45 | 1.21 |
| Mg2 | 1 | 0.994 0.986 0.259 | 2 | 0.405 | +1.595 | 7.42 | 1.21 |
| Mg3 | 1 | 0.495 0.480 0.784 | 2 | 0.403 | +1.597 | 7.53 | 1.22 |
| Mg4 | 1 | 0.444 0.430 0.153 | 2 | 0.403 | +1.597 | 7.48 | 1.21 |
| Tl1 | 1 | 0.597 0.864 0.281 | 15 | 14.385 | +0.615 | 31.23 | 1.95 |
| Tl2 | 1 | 0.383 0.085 0.750 | 15 | 14.389 | +0.611 | 31.37 | 1.96 |
| Tl3 | 1 | 0.876 0.586 0.284 | 15 | 14.391 | +0.609 | 31.47 | 1.96 |
| Tl4 | 1 | 0.098 0.374 0.751 | 15 | 14.388 | +0.612 | 31.43 | 1.96 |
| Tl5 | 1 | 0.775 0.225 0.019 | 15 | 14.361 | +0.639 | 33.56 | 2.00 |
| Tl6 | 1 | 0.733 0.722 0.606 | 15 | 14.411 | +0.589 | 32.02 | 1.97 |
| Tl7 | 1 | 0.741 0.737 0.899 | 15 | 14.387 | +0.613 | 30.72 | 1.94 |
| Tl8 | 1 | 0.251 0.231 0.392 | 15 | 14.357 | +0.643 | 33.97 | 2.01 |
| Hg1 | 1 | 0.314 0.818 0.018 | 20 | 19.695 | +0.305 | 28.83 | 1.90 |
| Hg2 | 1 | 0.149 0.668 0.015 | 20 | 19.713 | +0.287 | 28.64 | 1.90 |
| I1 | 1 | 0.093 0.102 0.930 | 7 | 7.696 | -0.696 | 51.07 | 2.30 |
| I2 | 1 | 0.558 0.208 0.252 | 7 | 7.743 | -0.743 | 53.14 | 2.33 |
| I3 | 1 | 0.435 0.742 0.763 | 7 | 7.723 | -0.723 | 49.22 | 2.27 |
| I4 | 1 | 0.892 0.882 0.425 | 7 | 7.750 | -0.750 | 51.17 | 2.30 |
| I5 | 1 | 0.000 0.480 0.514 | 7 | 7.631 | -0.631 | 47.68 | 2.25 |
| I6 | 1 | 0.992 0.497 0.011 | 7 | 7.370 | -0.370 | 44.41 | 2.20 |
| I7 | 1 | 0.499 0.993 0.516 | 7 | 7.627 | -0.627 | 47.82 | 2.25 |
| I8 | 1 | 0.487 0.971 0.015 | 7 | 7.354 | -0.354 | 44.83 | 2.20 |
| I9 | 1 | 0.257 0.923 0.271 | 7 | 7.718 | -0.718 | 51.76 | 2.31 |
| I10 | 1 | 0.725 0.050 0.778 | 7 | 7.743 | -0.743 | 50.91 | 2.30 |
| I11 | 1 | 0.228 0.535 0.263 | 7 | 7.724 | -0.724 | 52.45 | 2.32 |
| I12 | 1 | 0.760 0.425 0.774 | 7 | 7.735 | -0.735 | 49.57 | 2.28 |
| I13 | 1 | 0.940 0.250 0.256 | 7 | 7.731 | -0.731 | 52.69 | 2.33 |
| I14 | 1 | 0.394 0.378 0.619 | 7 | 7.739 | -0.739 | 51.28 | 2.30 |
| I15 | 1 | 0.611 0.579 0.099 | 7 | 7.720 | -0.720 | 48.85 | 2.27 |
| I16 | 1 | 0.048 0.725 0.759 | 7 | 7.729 | -0.729 | 49.83 | 2.28 |
| I17 | 1 | 0.392 0.360 0.945 | 7 | 7.784 | -0.784 | 52.38 | 2.32 |
| I18 | 1 | 0.597 0.585 0.425 | 7 | 7.637 | -0.637 | 51.31 | 2.31 |
| I19 | 1 | 0.875 0.893 0.099 | 7 | 7.701 | -0.701 | 47.99 | 2.25 |
| I20 | 1 | 0.097 0.087 0.603 | 7 | 7.745 | -0.745 | 51.41 | 2.31 |

For an error bar the charges were found again in r²SCAN with lighter settings: 500 eV, a 1×1×1 mesh, a grid of 150×150×180 points and no rVV10.

```
* Integrated atomic properties
# Integrable properties 1 to 4
# Id   cp   ncp   Name  Z   mult     Volume            Pop             Lap          electrons
  1    1    1      Mg   12  --   5.03625159E+01  1.02659755E+01 -8.96680580E-01  4.05684727E-01
  2    2    2      Mg   12  --   5.01690103E+01  1.03885403E+01 -1.61221893E-01  4.04979333E-01
  3    3    3      Mg   12  --   5.09434389E+01  1.04808480E+01 -1.02780320E+00  4.03312970E-01
  4    4    4      Mg   12  --   5.07357416E+01  1.01226219E+01 -7.67567117E-03  4.04870434E-01
  5    5    5      Rb   37  --   2.09383366E+02  3.47980872E+01  7.99532625E-01  8.14587213E+00
  6    6    6      Rb   37  --   2.05078525E+02  3.45909507E+01 -1.01612649E+00  8.15099420E+00
  7    7    7      I    53  --   3.44490292E+02  5.18988670E+01  2.41326100E-01  7.69028606E+00
  8    8    8      I    53  --   3.58387938E+02  5.19101246E+01  1.22821920E+00  7.74356253E+00
  9    9    9      I    53  --   3.32101468E+02  5.16704939E+01  1.63815010E+00  7.72244025E+00
  10   10   10     I    53  --   3.45064414E+02  5.15983056E+01 -5.25623321E-01  7.74544499E+00
  11   11   11     I    53  --   3.22377227E+02  5.24084937E+01 -5.01964884E-01  7.64736396E+00
  12   12   12     I    53  --   3.00007355E+02  5.19915175E+01  8.71879760E-01  7.37487726E+00
  13   13   13     I    53  --   3.23285116E+02  6.34795627E+01 -1.75015039E-01  7.64418302E+00
  14   14   14     I    53  --   3.02907365E+02  5.21704579E+01  3.68193422E-01  7.36045862E+00
  15   15   15     I    53  --   3.49236826E+02  5.17959784E+01  1.42468336E+00  7.72008992E+00
  16   16   16     I    53  --   3.43484593E+02  5.24355957E+01  4.63305974E-01  7.74210776E+00
  17   17   17     I    53  --   3.53769453E+02  5.20867828E+01 -2.20002328E+00  7.72401839E+00
  18   18   18     I    53  --   3.34371432E+02  5.20693337E+01  4.39885877E+00  7.73457682E+00
  19   19   19     I    53  --   3.55474231E+02  5.26451334E+01  6.88414578E-02  7.73277655E+00
  20   20   20     I    53  --   3.45617827E+02  5.17749626E+01  2.68129798E-01  7.73175681E+00
  21   21   21     I    53  --   3.29561720E+02  5.20087970E+01  2.90552165E-02  7.71770725E+00
  22   22   22     I    53  --   3.36310636E+02  5.21075510E+01 -1.32166590E+00  7.72946249E+00
  23   23   23     I    53  --   3.53571041E+02  5.98987801E+01 -8.23737536E-01  7.78020827E+00
  24   24   24     I    53  --   3.46228183E+02  5.11942112E+01 -5.38675362E-01  7.63919028E+00
  25   25   25     I    53  --   3.23694314E+02  5.93605457E+01 -2.48072922E-01  7.69487222E+00
  26   26   26     I    53  --   3.46634409E+02  5.14092567E+01  5.33198931E-01  7.74101598E+00
  27   27   27     Hg   80  --   1.94436089E+02  7.89544744E+01  1.58438669E+00  1.96956234E+01
  28   28   28     Hg   80  --   1.93137246E+02  7.44051622E+01 -1.54980205E+00  1.97126441E+01
  29   29   29     Tl   81  --   2.10722339E+02  7.32404881E+01 -2.18540344E-02  1.43842859E+01
  30   30   30     Tl   81  --   2.11761412E+02  7.69699989E+01 -1.29295830E+00  1.43900510E+01
  31   31   31     Tl   81  --   2.12287428E+02  8.06737584E+01 -5.96356888E-01  1.43887827E+01
  32   32   32     Tl   81  --   2.12139573E+02  8.50769789E+01 -1.50706237E+00  1.43887321E+01
  33   33   33     Tl   81  --   2.26325282E+02  7.48181678E+01 -3.86419311E-01  1.43603422E+01
  34   34   34     Tl   81  --   2.15795869E+02  8.99329584E+01  3.25237468E-01  1.44032198E+01
  35   35   35     Tl   81  --   2.07576970E+02  7.63360372E+01  4.64315444E-01  1.43899823E+01
  36   36   36     Tl   81  --   2.29098067E+02  7.30751308E+01  9.14247224E-02  1.43542238E+01
------------------------------------------------------------------------------------------------
  Sum                            9.47652871E+03  1.96004493E+03 -2.74425760E-11  3.26000001E+02
```

critic2 took 8.4 s, reading the grids included, with 16 threads (Intel(R) Xeon(R) Processor).

Then they were found with those settings in the hybrid HSE06.

```
       N       E                     dE             d eps       ncg     rms          rms(c)
DAV:   1    -0.107517131744E+03   -0.10752E+03   -0.54285E+00   540   0.662E+00    0.518E+00
DAV:   2    -0.107617188723E+03   -0.10006E+00   -0.82010E-01   720   0.234E+00    0.713E+00
DAV:   3    -0.107616212982E+03    0.97574E-03   -0.32594E-02   840   0.433E-01    0.536E+00
DAV:   4    -0.107613177077E+03    0.30359E-02   -0.42763E-03   660   0.178E-01    0.391E+00
DAV:   5    -0.107611734470E+03    0.14426E-02   -0.10824E-03   420   0.116E-01    0.292E+00
DAV:   6    -0.107611039551E+03    0.69492E-03   -0.61830E-04   420   0.110E-01    0.218E+00
DAV:   7    -0.107610698854E+03    0.34070E-03   -0.45358E-04   420   0.884E-02    0.163E+00
DAV:   8    -0.107610538705E+03    0.16015E-03   -0.36123E-04   420   0.880E-02    0.122E+00
DAV:   9    -0.107610462503E+03    0.76202E-04   -0.25072E-04   420   0.733E-02    0.909E-01
DAV:  10    -0.107610429503E+03    0.33000E-04   -0.18471E-04   420   0.724E-02    0.677E-01
DAV:  11    -0.107610417241E+03    0.12262E-04   -0.13187E-04   420   0.557E-02    0.502E-01
DAV:  12    -0.107610414766E+03    0.24753E-05   -0.94099E-05   420   0.504E-02    0.372E-01
DAV:  13    -0.107610416601E+03   -0.18359E-05   -0.68991E-05   420   0.424E-02    0.272E-01
DAV:  14    -0.107610420182E+03   -0.35802E-05   -0.51683E-05   420   0.372E-02
   1 F= -.10761042E+03 E0= -.10761042E+03  d E =-.256070E-45
```

```
* Integrated atomic properties
# Integrable properties 1 to 4
# Id   cp   ncp   Name  Z   mult     Volume            Pop             Lap          electrons
  1    1    1      Mg   12  --   5.13540593E+01  1.02855061E+01 -8.98595993E-01  4.24081751E-01
  2    2    2      Mg   12  --   5.11611162E+01  1.04081513E+01 -2.02307750E-01  4.23441184E-01
  3    3    3      Mg   12  --   5.19411934E+01  1.05003418E+01 -1.08926886E+00  4.21652690E-01
  4    4    4      Mg   12  --   5.17136719E+01  1.01425109E+01 -1.16448851E-02  4.23614420E-01
  5    5    5      Rb   37  --   2.09849987E+02  3.47999462E+01  6.29089234E-01  8.14764082E+00
  6    6    6      Rb   37  --   2.05512528E+02  3.45931725E+01 -8.71289689E-01  8.15310893E+00
  7    7    7      I    53  --   3.44580444E+02  5.19029490E+01  2.85731556E-01  7.69465641E+00
  8    8    8      I    53  --   3.58137091E+02  5.19108342E+01  1.18621752E+00  7.74443449E+00
  9    9    9      I    53  --   3.31976481E+02  5.16731254E+01  1.67413595E+00  7.72522478E+00
  10   10   10     I    53  --   3.44870083E+02  5.15991966E+01 -5.20908341E-01  7.74638621E+00
  11   11   11     I    53  --   3.22600406E+02  5.24186577E+01 -5.12024113E-01  7.65750869E+00
  12   12   12     I    53  --   3.00392761E+02  5.20061895E+01  8.19080631E-01  7.38966326E+00
  13   13   13     I    53  --   3.23505478E+02  6.34898691E+01  1.93101923E-02  7.65444577E+00
  14   14   14     I    53  --   3.03326765E+02  5.21852457E+01  3.29375376E-01  7.37534345E+00
  15   15   15     I    53  --   3.49039194E+02  5.17972918E+01  1.43347403E+00  7.72172763E+00
  16   16   16     I    53  --   3.43341759E+02  5.24380963E+01  5.16517865E-01  7.74464889E+00
  17   17   17     I    53  --   3.53518063E+02  5.20875556E+01 -2.17277004E+00  7.72513013E+00
  18   18   18     I    53  --   3.34210243E+02  5.20716777E+01  4.23492611E+00  7.73690872E+00
  19   19   19     I    53  --   3.55344157E+02  5.26467333E+01  1.06121078E-01  7.73460237E+00
  20   20   20     I    53  --   3.45394869E+02  5.17756967E+01  2.71506833E-01  7.73265771E+00
  21   21   21     I    53  --   3.29553765E+02  5.20131238E+01  1.09607486E-01  7.72217770E+00
  22   22   22     I    53  --   3.36197311E+02  5.21102930E+01 -1.19302253E+00  7.73236245E+00
  23   23   23     I    53  --   3.53314094E+02  5.98970517E+01 -8.75202703E-01  7.77872201E+00
  24   24   24     I    53  --   3.46464695E+02  5.12021186E+01 -5.94236414E-01  7.64723242E+00
  25   25   25     I    53  --   3.23710731E+02  5.93659633E+01 -3.16127067E-01  7.70036130E+00
  26   26   26     I    53  --   3.46443453E+02  5.14105258E+01  4.79105688E-01  7.74235981E+00
  27   27   27     Hg   80  --   1.93705553E+02  7.89354009E+01  1.52056286E+00  1.96768491E+01
  28   28   28     Hg   80  --   1.92460997E+02  7.43867186E+01 -1.49281831E+00  1.96943769E+01
  29   29   29     Tl   81  --   2.10397557E+02  7.32249632E+01 -4.07203335E-02  1.43688971E+01
  30   30   30     Tl   81  --   2.11440510E+02  7.69541593E+01 -1.25051407E+00  1.43743958E+01
  31   31   31     Tl   81  --   2.11974264E+02  8.06582176E+01 -5.42349236E-01  1.43734462E+01
  32   32   32     Tl   81  --   2.11809665E+02  8.50609372E+01 -1.52669657E+00  1.43729019E+01
  33   33   33     Tl   81  --   2.25882893E+02  7.47994521E+01 -3.42677565E-01  1.43419358E+01
  34   34   34     Tl   81  --   2.15422784E+02  8.99160193E+01  2.77535778E-01  1.43865326E+01
  35   35   35     Tl   81  --   2.07208426E+02  7.63194265E+01  4.68818869E-01  1.43734978E+01
  36   36   36     Tl   81  --   2.28771664E+02  7.30575772E+01  9.20574000E-02  1.43370733E+01
------------------------------------------------------------------------------------------------
  Sum                            9.47652871E+03  1.96004470E+03 -3.05988984E-11  3.26000001E+02
```

The error bar is the root of the sum of the squares of the two changes in each element's mean. It covers the settings and the choice between these two functionals, and not the choice of how to divide space.

| Element | First run (e) | Lighter settings (e) | HSE06 (e) | ± |
| --- | --- | --- | --- | --- |
| Rb | +0.848 | +0.852 | +0.850 | 0.004 |
| Mg | +1.596 | +1.595 | +1.577 | 0.018 |
| Tl | +0.616 | +0.618 | +0.634 | 0.016 |
| Hg | +0.296 | +0.296 | +0.314 | 0.019 |
| I | -0.680 | -0.681 | -0.685 | 0.005 |

Hirshfeld's rule divides space otherwise. It shares the density at each point among the atoms in proportion to their free, neutral densities, and usually gives smaller charges. Here it was applied to the smooth valence density of the first run.

```
* Integrated atomic properties
# Integrable properties 1 to 4
# Id   cp   ncp   Name  Z   mult     Volume            Pop             Lap          electrons
  1    1    1      Mg   12  --   1.80277444E+02  1.16394153E+01  1.57025010E+00  1.75479329E+00
  2    2    2      Mg   12  --   1.82877177E+02  1.17519107E+01  1.57621462E+00  1.75070030E+00
  3    3    3      Mg   12  --   1.81476140E+02  1.16173118E+01  1.56916546E+00  1.73942407E+00
  4    4    4      Mg   12  --   1.89016372E+02  1.18458603E+01  1.61908859E+00  1.74507151E+00
  5    5    5      Rb   37  --   3.22863647E+02  3.56790993E+01  1.37133347E+00  8.82343245E+00
  6    6    6      Rb   37  --   3.15984017E+02  3.89128049E+01  1.38129573E+00  8.83140458E+00
  7    7    7      I    53  --   2.89365306E+02  5.16048807E+01 -6.45315095E-01  7.18099014E+00
  8    8    8      I    53  --   2.87652407E+02  5.12387522E+01 -7.77806535E-01  7.17909530E+00
  9    9    9      I    53  --   2.69957454E+02  5.14491631E+01 -7.45452834E-01  7.16824297E+00
  10   10   10     I    53  --   2.75193916E+02  5.14520368E+01 -8.50699831E-01  7.15609120E+00
  11   11   11     I    53  --   2.72985156E+02  5.20831955E+01 -6.12440319E-01  7.24580987E+00
  12   12   12     I    53  --   2.73936627E+02  5.12532990E+01 -1.58446737E-01  7.16149473E+00
  13   13   13     I    53  --   2.73687229E+02  5.15096192E+01 -6.06148952E-01  7.24477294E+00
  14   14   14     I    53  --   2.77510766E+02  5.17643839E+01 -1.32794682E-01  7.15692596E+00
  15   15   15     I    53  --   2.84396621E+02  5.15111632E+01 -7.05014176E-01  7.18017807E+00
  16   16   16     I    53  --   2.76978372E+02  5.19402335E+01 -7.93489606E-01  7.17629271E+00
  17   17   17     I    53  --   2.85588584E+02  5.16868184E+01 -7.13993418E-01  7.17923168E+00
  18   18   18     I    53  --   2.70198225E+02  5.16323855E+01 -7.99804327E-01  7.16179588E+00
  19   19   19     I    53  --   2.87625311E+02  5.41288810E+01 -7.67327594E-01  7.17165882E+00
  20   20   20     I    53  --   2.76867780E+02  5.46091819E+01 -8.44196350E-01  7.14695591E+00
  21   21   21     I    53  --   2.70717166E+02  5.28457327E+01 -7.09648049E-01  7.18325658E+00
  22   22   22     I    53  --   2.73355351E+02  5.15471480E+01 -7.37321676E-01  7.18192703E+00
  23   23   23     I    53  --   2.81883163E+02  5.16250778E+01 -8.60703673E-01  7.11998650E+00
  24   24   24     I    53  --   2.88133887E+02  5.15984255E+01 -6.42913719E-01  7.23417364E+00
  25   25   25     I    53  --   2.66661016E+02  5.12800254E+01 -6.88520418E-01  7.17433361E+00
  26   26   26     I    53  --   2.76422061E+02  5.15470054E+01 -8.45808072E-01  7.15472093E+00
  27   27   27     Hg   80  --   2.05519626E+02  7.76699933E+01 -1.99806306E-01  1.97857341E+01
  28   28   28     Hg   80  --   2.02183317E+02  7.76817961E+01 -2.32261916E-01  1.97917700E+01
  29   29   29     Tl   81  --   2.61201553E+02  7.56530158E+01  6.28978251E-01  1.47805712E+01
  30   30   30     Tl   81  --   2.61074943E+02  8.61792919E+01  6.17111423E-01  1.47813097E+01
  31   31   31     Tl   81  --   2.62479556E+02  7.48768210E+01  6.16775072E-01  1.47828135E+01
  32   32   32     Tl   81  --   2.61572963E+02  7.90348529E+01  6.16074332E-01  1.47804938E+01
  33   33   33     Tl   81  --   2.80660678E+02  7.58784191E+01  6.41179280E-01  1.47547322E+01
  34   34   34     Tl   81  --   2.63080050E+02  9.32243126E+01  5.67069841E-01  1.47922266E+01
  35   35   35     Tl   81  --   2.55024419E+02  8.01371294E+01  6.67053820E-01  1.47989347E+01
  36   36   36     Tl   81  --   2.92120412E+02  7.68715546E+01  6.28324295E-01  1.47486533E+01
------------------------------------------------------------------------------------------------
  Sum                            9.47652871E+03  1.95696100E+03 -1.09474085E-09  3.26000000E+02
```

critic2 took 33.8 s, reading the grids included, with 16 threads (AMD EPYC).

| Element | Valence | Mean N | Hirshfeld charge (e) | Bader charge (e) |
| --- | --- | --- | --- | --- |
| Rb | 9 | 8.827 | +0.173 | +0.848 |
| Mg | 2 | 1.747 | +0.253 | +1.596 |
| Tl | 15 | 14.777 | +0.223 | +0.616 |
| Hg | 20 | 19.789 | +0.211 | +0.296 |
| I | 7 | 7.178 | -0.178 | -0.680 |

The nominal charges are oxidation states that were assumed with the composition, and not calculated, so they need not be this structure's. Against them the mean Bader charges are Rb +0.85 for +1 (85%), Mg +1.60 for +2 (80%), Tl +0.62 for +1 (62%), Hg +0.30 for +1 (30%) and I -0.68 for -1 (68%).

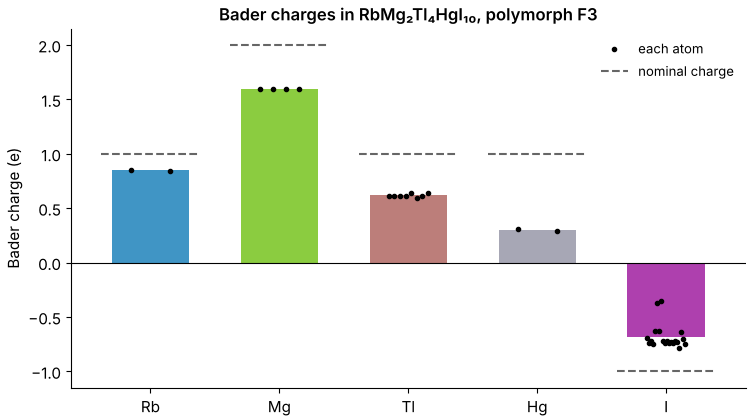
The Bader charge of each atom (dots) and each element's mean (bars), with the assumed nominal charges (dashed).

Neighbours are pairs with no third atom in the sphere that they span, and within 1.2 times either atom's nearest distance, with each distance scaled by the two covalent radii. A contact with under a fifth of the density of the densest one between the same elements is left out, as is one whose line dips twice. Along each pair's straight line the density of all electrons was interpolated, and its least value found. That lies close to the bond critical point of an unbent bond. It is low where closed shells touch, and higher where electrons are shared. Its place divides the distance into two radii.

| Pair | Distance (Å) | In the cell | Least density (e/Å³) | First radius (Å) | Second radius (Å) |
| --- | --- | --- | --- | --- | --- |
| Hg1–Hg2 | 2.596 | 1 | 0.517 | 1.30 | 1.30 |
| Hg1–I8 | 2.713 | 1 | 0.451 | 1.30 | 1.41 |
| Hg2–I6 | 2.726 | 1 | 0.440 | 1.31 | 1.42 |
| Mg4–I11 | 2.696 | 1 | 0.211 | 0.97 | 1.73 |
| Mg4–I2 | 2.701 | 1 | 0.208 | 0.97 | 1.73 |
| Mg4–I15 | 2.705 | 1 | 0.206 | 0.97 | 1.73 |
| Mg2–I9 | 2.709 | 1 | 0.202 | 0.98 | 1.73 |
| Mg2–I13 | 2.717 | 1 | 0.199 | 0.98 | 1.74 |
| Mg3–I3 | 2.718 | 1 | 0.200 | 0.98 | 1.74 |
| Mg3–I12 | 2.718 | 1 | 0.200 | 0.98 | 1.74 |
| Mg1–I16 | 2.724 | 1 | 0.197 | 0.98 | 1.74 |
| Mg1–I1 | 2.724 | 1 | 0.202 | 0.98 | 1.74 |
| Mg2–I4 | 2.729 | 1 | 0.195 | 0.98 | 1.75 |
| Mg3–I14 | 2.730 | 1 | 0.197 | 0.98 | 1.75 |
| Mg1–I10 | 2.731 | 1 | 0.194 | 0.98 | 1.75 |
| Mg2–I19 | 2.732 | 1 | 0.194 | 0.98 | 1.75 |
| Mg1–I20 | 2.740 | 1 | 0.191 | 0.99 | 1.75 |
| Mg3–I17 | 2.773 | 1 | 0.180 | 1.00 | 1.77 |
| Mg4–I17 | 2.869 | 1 | 0.147 | 1.00 | 1.86 |
| Tl6–I18 | 3.256 | 1 | 0.172 | 1.53 | 1.73 |
| Tl2–I7 | 3.321 | 1 | 0.151 | 1.56 | 1.76 |
| Tl3–I5 | 3.346 | 1 | 0.143 | 1.57 | 1.77 |
| Tl4–I5 | 3.350 | 1 | 0.143 | 1.57 | 1.78 |
| Tl1–I7 | 3.389 | 1 | 0.132 | 1.59 | 1.80 |
| Tl3–I18 | 3.454 | 1 | 0.121 | 1.62 | 1.83 |
| Tl1–I18 | 3.479 | 1 | 0.116 | 1.64 | 1.84 |
| Tl3–I13 | 3.485 | 1 | 0.102 | 1.67 | 1.81 |
| Tl5–I1 | 3.497 | 1 | 0.110 | 1.64 | 1.85 |
| Tl4–I12 | 3.501 | 1 | 0.099 | 1.68 | 1.82 |
| Tl1–I9 | 3.503 | 1 | 0.099 | 1.68 | 1.82 |
| Tl7–I15 | 3.509 | 1 | 0.102 | 1.68 | 1.82 |
| Tl6–I4 | 3.517 | 1 | 0.097 | 1.69 | 1.83 |
| Tl6–I7 | 3.528 | 1 | 0.104 | 1.66 | 1.87 |
| Tl7–I8 | 3.536 | 1 | 0.105 | 1.66 | 1.87 |
| Tl2–I3 | 3.537 | 1 | 0.093 | 1.70 | 1.84 |
| Tl6–I5 | 3.544 | 1 | 0.102 | 1.67 | 1.88 |
| Tl7–I6 | 3.545 | 1 | 0.103 | 1.67 | 1.88 |
| Tl2–I14 | 3.548 | 1 | 0.101 | 1.67 | 1.88 |
| Tl4–I14 | 3.548 | 1 | 0.101 | 1.67 | 1.88 |
| Tl7–I19 | 3.548 | 1 | 0.092 | 1.70 | 1.84 |
| Tl2–I10 | 3.567 | 1 | 0.089 | 1.71 | 1.85 |
| Tl5–I13 | 3.569 | 1 | 0.097 | 1.68 | 1.89 |
| Tl8–I11 | 3.576 | 1 | 0.096 | 1.68 | 1.90 |
| Tl2–I20 | 3.579 | 1 | 0.096 | 1.68 | 1.90 |
| Tl5–I19 | 3.580 | 1 | 0.094 | 1.68 | 1.90 |
| Tl8–I7 | 3.581 | 1 | 0.096 | 1.68 | 1.90 |
| Tl1–I2 | 3.588 | 1 | 0.088 | 1.72 | 1.87 |
| Tl4–I20 | 3.591 | 1 | 0.094 | 1.69 | 1.90 |
| Tl8–I9 | 3.606 | 1 | 0.091 | 1.69 | 1.91 |
| Tl7–I10 | 3.621 | 1 | 0.089 | 1.70 | 1.92 |
| Tl4–I16 | 3.629 | 1 | 0.079 | 1.74 | 1.89 |
| Tl8–I5 | 3.635 | 1 | 0.087 | 1.71 | 1.93 |
| Tl3–I11 | 3.641 | 1 | 0.080 | 1.75 | 1.89 |
| Tl7–I12 | 3.644 | 1 | 0.086 | 1.71 | 1.93 |
| Tl3–I4 | 3.660 | 1 | 0.083 | 1.72 | 1.94 |
| Tl8–I2 | 3.662 | 1 | 0.082 | 1.72 | 1.94 |
| Tl8–I20 | 3.667 | 1 | 0.074 | 1.76 | 1.91 |
| Tl7–I16 | 3.671 | 1 | 0.082 | 1.73 | 1.95 |
| Tl7–I3 | 3.673 | 1 | 0.082 | 1.73 | 1.95 |
| Tl1–I4 | 3.675 | 1 | 0.081 | 1.73 | 1.95 |
| Tl4–I6 | 3.681 | 1 | 0.081 | 1.73 | 1.95 |
| Tl4–I1 | 3.687 | 1 | 0.081 | 1.73 | 1.95 |
| Tl6–I3 | 3.690 | 1 | 0.079 | 1.73 | 1.96 |
| Tl8–I13 | 3.700 | 1 | 0.076 | 1.74 | 1.96 |
| Tl3–I15 | 3.711 | 1 | 0.075 | 1.74 | 1.97 |
| Tl2–I8 | 3.716 | 1 | 0.076 | 1.75 | 1.97 |
| Tl1–I8 | 3.732 | 1 | 0.073 | 1.75 | 1.98 |
| Tl5–I10 | 3.739 | 1 | 0.073 | 1.76 | 1.98 |
| Tl6–I12 | 3.773 | 1 | 0.068 | 1.77 | 2.00 |
| Tl3–I6 | 3.781 | 1 | 0.068 | 1.78 | 2.00 |
| Tl5–I12 | 3.788 | 1 | 0.066 | 1.78 | 2.01 |
| Tl5–I2 | 3.791 | 1 | 0.067 | 1.78 | 2.01 |
| Tl2–I1 | 3.801 | 1 | 0.066 | 1.79 | 2.01 |
| Tl1–I19 | 3.804 | 1 | 0.065 | 1.79 | 2.02 |
| Tl8–I14 | 3.808 | 1 | 0.057 | 1.83 | 1.98 |
| Tl1–I15 | 3.812 | 1 | 0.063 | 1.79 | 2.02 |
| Tl2–I17 | 3.880 | 1 | 0.054 | 1.86 | 2.02 |
| Tl5–I15 | 3.883 | 1 | 0.058 | 1.83 | 2.06 |
| Tl6–I16 | 3.888 | 1 | 0.058 | 1.87 | 2.02 |
| Tl4–I17 | 3.984 | 1 | 0.046 | 1.91 | 2.07 |
| Tl3–I19 | 4.014 | 1 | 0.046 | 1.93 | 2.09 |
| Tl5–I6 | 4.063 | 1 | 0.035 | 1.95 | 2.11 |
| Tl5–I17 | 4.084 | 1 | 0.041 | 1.92 | 2.16 |
| Tl1–Tl3 | 3.648 | 1 | 0.063 | 1.82 | 1.82 |
| Tl2–Tl4 | 3.763 | 1 | 0.052 | 1.88 | 1.88 |
| Tl6–Tl7 | 3.792 | 1 | 0.051 | 1.90 | 1.90 |
| Rb2–I9 | 3.749 | 1 | 0.053 | 1.69 | 2.06 |
| Rb1–I18 | 3.758 | 1 | 0.052 | 1.69 | 2.07 |
| Rb2–I18 | 3.778 | 1 | 0.050 | 1.70 | 2.08 |
| Rb2–I11 | 3.812 | 1 | 0.045 | 1.75 | 2.06 |
| Rb2–I16 | 3.841 | 1 | 0.044 | 1.73 | 2.11 |
| Rb2–I3 | 3.847 | 1 | 0.043 | 1.73 | 2.12 |
| Rb1–I14 | 3.874 | 1 | 0.041 | 1.74 | 2.13 |
| Rb2–I14 | 3.879 | 1 | 0.041 | 1.75 | 2.13 |
| Rb1–I13 | 3.885 | 1 | 0.042 | 1.75 | 2.14 |
| Rb1–I2 | 3.896 | 1 | 0.039 | 1.75 | 2.14 |
| Rb1–I4 | 3.923 | 1 | 0.038 | 1.77 | 2.16 |
| Rb2–I4 | 3.932 | 1 | 0.037 | 1.77 | 2.16 |
| Rb1–I20 | 3.950 | 1 | 0.036 | 1.78 | 2.17 |
| Rb1–I12 | 3.983 | 1 | 0.034 | 1.79 | 2.19 |
| Rb2–I20 | 4.008 | 1 | 0.032 | 1.80 | 2.20 |
| Rb1–I10 | 4.043 | 1 | 0.031 | 1.82 | 2.22 |
| Rb1–I7 | 4.048 | 1 | 0.032 | 1.82 | 2.23 |
| Rb2–I5 | 4.073 | 1 | 0.030 | 1.83 | 2.24 |
| Rb1–I5 | 4.135 | 1 | 0.027 | 1.86 | 2.27 |
| Rb2–I7 | 4.303 | 1 | 0.020 | 1.94 | 2.37 |
| Mg4–Tl5 | 4.040 | 1 | 0.030 | 1.90 | 2.14 |

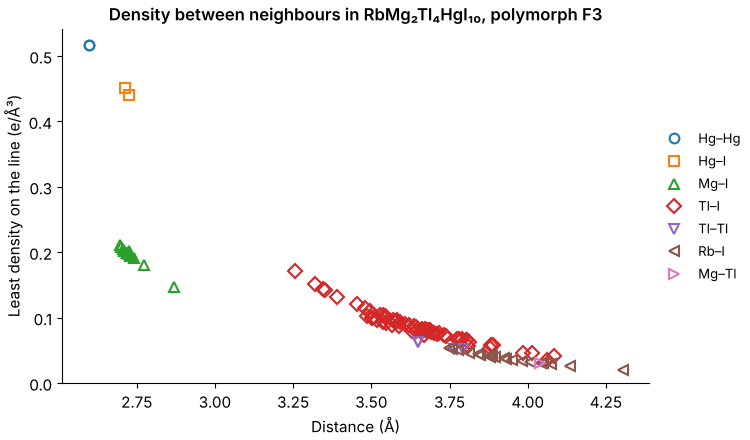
The least electron density on the straight line between each pair of neighbours, against their distance.

This is the density in e/Å³ along the densest contact of each pair of elements, against the share of the way from the first atom to the second.

| Share | Hg–Hg, 2.60 Å | Hg–I, 2.71 Å | Mg–I, 2.70 Å | Tl–I, 3.26 Å | Tl–Tl, 3.65 Å | Rb–I, 3.75 Å | Mg–Tl, 4.04 Å |
| --- | --- | --- | --- | --- | --- | --- | --- |
| 0.15 | 27.3 | 23.8 | 7.25 | 14.6 | 10.2 | 3.38 | 1.15 |
| 0.20 | 11.7 | 10.3 | 2.12 | 5.4 | 3.31 | 1.7 | 0.219 |
| 0.25 | 5.29 | 4.43 | 0.668 | 2 | 1.17 | 0.805 | 0.0781 |
| 0.30 | 2.42 | 1.95 | 0.287 | 0.825 | 0.488 | 0.348 | 0.0519 |
| 0.35 | 1.24 | 0.978 | 0.212 | 0.398 | 0.23 | 0.149 | 0.0414 |
| 0.40 | 0.762 | 0.601 | 0.23 | 0.232 | 0.122 | 0.0731 | 0.0345 |
| 0.45 | 0.568 | 0.469 | 0.286 | 0.176 | 0.0762 | 0.0532 | 0.0307 |
| 0.50 | 0.517 | 0.455 | 0.369 | 0.18 | 0.0633 | 0.0636 | 0.0319 |
| 0.55 | 0.57 | 0.511 | 0.484 | 0.23 | 0.0764 | 0.0991 | 0.0417 |
| 0.60 | 0.764 | 0.634 | 0.648 | 0.329 | 0.122 | 0.169 | 0.069 |
| 0.65 | 1.24 | 0.852 | 0.893 | 0.494 | 0.231 | 0.293 | 0.134 |
| 0.70 | 2.42 | 1.32 | 1.38 | 0.765 | 0.488 | 0.502 | 0.293 |
| 0.75 | 5.3 | 2.79 | 2.89 | 1.33 | 1.17 | 0.864 | 0.718 |
| 0.80 | 11.7 | 8.31 | 8.56 | 3.41 | 3.31 | 1.82 | 2.08 |
| 0.85 | 27.3 | 24.8 | 25.3 | 13.2 | 10.2 | 7.01 | 7.13 |

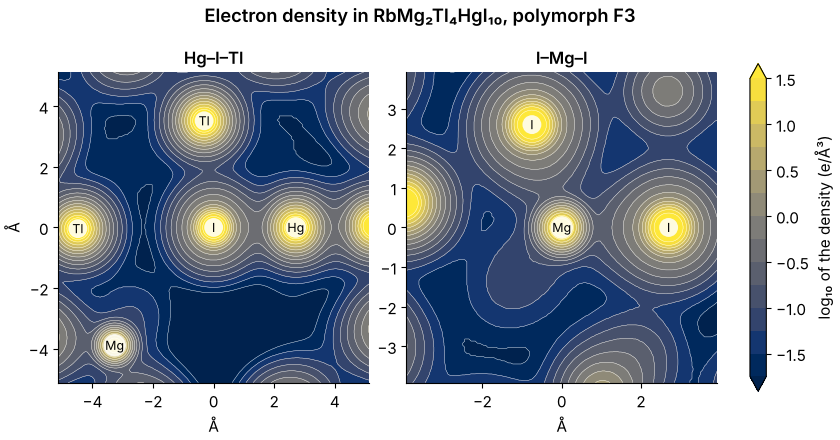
The density of all electrons in planes through Hg–I–Tl and I–Mg–I, with contours a quarter of a decade apart. Atoms within 0.35 Å of a plane are labelled.

The electron localisation function, ELF, is near 1 where electrons pair, 0.5 in a uniform gas, and near 0 between closed shells. It was found from the smooth valence orbitals on a grid of 64×64×80 points, so it is only qualitative near a nucleus, and means nothing inside the cores. These are its values along the same lines.

| Share | Hg–Hg | Hg–I | Mg–I | Tl–I | Tl–Tl | Rb–I | Mg–Tl |
| --- | --- | --- | --- | --- | --- | --- | --- |
| 0.25 | 0.52 | 0.51 | 0.48 | 0.28 | 0.38 | 0.87 | 0.06 |
| 0.30 | 0.42 | 0.39 | 0.68 | 0.37 | 0.41 | 0.74 | 0.07 |
| 0.35 | 0.34 | 0.29 | 0.79 | 0.30 | 0.35 | 0.37 | 0.07 |
| 0.40 | 0.30 | 0.24 | 0.84 | 0.19 | 0.24 | 0.06 | 0.05 |
| 0.45 | 0.33 | 0.31 | 0.87 | 0.17 | 0.10 | 0.03 | 0.04 |
| 0.50 | 0.36 | 0.49 | 0.88 | 0.29 | 0.06 | 0.12 | 0.04 |
| 0.55 | 0.33 | 0.68 | 0.88 | 0.57 | 0.10 | 0.53 | 0.06 |
| 0.60 | 0.31 | 0.78 | 0.88 | 0.77 | 0.25 | 0.80 | 0.18 |
| 0.65 | 0.34 | 0.81 | 0.87 | 0.85 | 0.36 | 0.87 | 0.33 |
| 0.70 | 0.42 | 0.80 | 0.84 | 0.87 | 0.41 | 0.90 | 0.39 |
| 0.75 | 0.52 | 0.76 | 0.80 | 0.86 | 0.38 | 0.90 | 0.42 |

| Pair | Mean ELF where the density is least |
| --- | --- |
| Hg–Hg | 0.36 |
| Hg–I | 0.41 |
| Mg–I | 0.78 |
| Tl–I | 0.09 |
| Tl–Tl | 0.05 |
| Rb–I | 0.02 |
| Mg–Tl | 0.03 |

Only the outer shell of Mg counts in this ELF, which raises it beside that element even where a bond is ionic. A high value there doesn't show covalent bonding.

Its maxima above 0.6 that lie over 0.45 Å from every nucleus mark bonding pairs, lone pairs, or the closed outer shell of an anion or a cation. One this close to a heavy atom can lie inside its core. In a void with almost no density the function is unreliable. Those over 0.5 Å beyond the nearest atom's covalent radius aren't listed. This is the highest beside each site.

| Nearest site | ELF | Fractional position | Distance (Å) | Next nearest | Its distance (Å) |
| --- | --- | --- | --- | --- | --- |
| I8 | 0.91 | 0.438 0.047 0.050 | 0.96 | Hg1 | 3.04 |
| I6 | 0.91 | 0.047 0.422 0.050 | 1.00 | Hg2 | 3.07 |
| I17 | 0.91 | 0.328 0.312 0.925 | 0.97 | Tl2 | 3.26 |
| I2 | 0.91 | 0.609 0.234 0.312 | 1.03 | Rb1 | 2.90 |
| I11 | 0.91 | 0.250 0.578 0.325 | 0.98 | Rb2 | 2.85 |
| I9 | 0.90 | 0.281 0.859 0.325 | 0.96 | Rb2 | 2.85 |
| I13 | 0.90 | 0.875 0.281 0.312 | 1.00 | Rb1 | 2.97 |
| I14 | 0.90 | 0.359 0.453 0.575 | 0.98 | Rb2 | 2.94 |
| I4 | 0.90 | 0.969 0.844 0.462 | 0.96 | Rb2 | 3.02 |
| I3 | 0.90 | 0.375 0.766 0.700 | 1.03 | Rb2 | 2.88 |
| I20 | 0.90 | 0.141 0.016 0.562 | 0.95 | Rb2 | 3.12 |
| I12 | 0.90 | 0.781 0.359 0.712 | 1.04 | Rb1 | 3.00 |
| I16 | 0.90 | 0.109 0.703 0.700 | 0.99 | Rb2 | 2.88 |
| I19 | 0.90 | 0.812 0.844 0.125 | 0.98 | Tl1 | 3.00 |
| I1 | 0.90 | 0.125 0.047 0.988 | 0.96 | Hg1 | 2.79 |
| I7 | 0.90 | 0.562 0.047 0.512 | 0.97 | Rb1 | 3.08 |
| I10 | 0.90 | 0.703 0.109 0.712 | 1.05 | Rb1 | 3.05 |
| I15 | 0.90 | 0.625 0.641 0.150 | 0.97 | Tl1 | 2.87 |
| I5 | 0.90 | 0.062 0.531 0.512 | 0.94 | Rb2 | 3.13 |
| Rb1 | 0.90 | 0.672 0.266 0.488 | 0.75 | I14 | 3.36 |
| Rb2 | 0.90 | 0.297 0.766 0.500 | 0.76 | I9 | 3.37 |
| I18 | 0.89 | 0.500 0.625 0.425 | 1.01 | Rb2 | 2.83 |

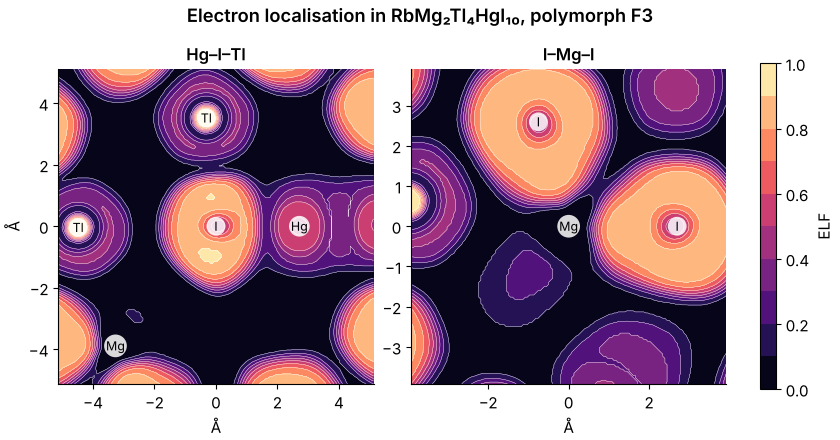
The electron localisation function of the valence electrons in planes through Hg–I–Tl and I–Mg–I. Atoms within 0.35 Å of a plane are labelled, and values inside their cores mean nothing. Any specks or ragged edges where the density is low are numerical noise.

VASP averages an electron's electrostatic energy in the smooth density over a small sphere round each nucleus. Between atoms of one element, a lower energy tends to bind the core electrons more tightly. It isn't a core level, which also feels exchange and correlation, and the true shape of the atom's own shells inside its sphere. So calculated core levels can split by more or less. These are VASP's values in eV, with the atoms in order of atomic number.

```
 average (electrostatic) potential at core
       1 -43.0056       2 -43.0170       3 -43.2483       4 -43.1243       5 -58.8099
       6 -58.7487       7 -98.1730       8 -98.0287       9 -98.2899      10 -98.1856
      11 -97.5750      12 -98.2637      13 -97.5794      14 -98.2527      15 -98.1002
      16 -98.1548      17 -98.0816      18 -98.2769      19 -98.1064      20 -98.2783
      21 -98.1863      22 -98.1582      23 -98.6518      24 -97.6350      25 -98.2969
      26 -98.2270      27 -98.4980      28 -98.5303      29 -56.4314      30 -56.5731
      31 -56.4320      32 -56.5670      33 -56.6852      34 -56.2937      35 -56.4876
      36 -56.4170
```

| Site | Energy at the core (eV) | Below the element's mean (eV) | Madelung potential of the Bader charges (V) | Of the nominal charges (V) |
| --- | --- | --- | --- | --- |
| Rb1 | -58.810 | +0.03 | -5.62 | -7.66 |
| Rb2 | -58.749 | -0.03 | -5.77 | -7.55 |
| Mg1 | -43.006 | -0.09 | -10.45 | -13.12 |
| Mg2 | -43.017 | -0.08 | -10.92 | -14.00 |
| Mg3 | -43.248 | +0.15 | -10.25 | -12.78 |
| Mg4 | -43.124 | +0.03 | -10.74 | -13.42 |
| Tl1 | -56.431 | -0.05 | -5.14 | -8.09 |
| Tl2 | -56.573 | +0.09 | -4.69 | -7.29 |
| Tl3 | -56.432 | -0.05 | -5.10 | -8.05 |
| Tl4 | -56.567 | +0.08 | -4.65 | -7.24 |
| Tl5 | -56.685 | +0.20 | -3.95 | -6.55 |
| Tl6 | -56.294 | -0.19 | -4.62 | -7.49 |
| Tl7 | -56.488 | 0.00 | -4.21 | -6.52 |
| Tl8 | -56.417 | -0.07 | -5.51 | -8.61 |
| Hg1 | -98.498 | -0.02 | -1.99 | -4.42 |
| Hg2 | -98.530 | +0.02 | -1.61 | -3.96 |
| I1 | -98.173 | +0.05 | +5.81 | +8.58 |
| I2 | -98.029 | -0.10 | +5.74 | +7.04 |
| I3 | -98.290 | +0.16 | +6.48 | +9.42 |
| I4 | -98.186 | +0.06 | +6.10 | +7.77 |
| I5 | -97.575 | -0.55 | +3.12 | +4.95 |
| I6 | -98.264 | +0.14 | +1.80 | +6.18 |
| I7 | -97.579 | -0.55 | +3.09 | +4.93 |
| I8 | -98.253 | +0.13 | +1.61 | +5.94 |
| I9 | -98.100 | -0.02 | +5.58 | +7.91 |
| I10 | -98.155 | +0.03 | +6.31 | +8.25 |
| I11 | -98.082 | -0.04 | +5.68 | +8.00 |
| I12 | -98.277 | +0.15 | +6.49 | +8.53 |
| I13 | -98.106 | -0.02 | +5.58 | +7.00 |
| I14 | -98.278 | +0.15 | +5.97 | +7.64 |
| I15 | -98.186 | +0.06 | +6.24 | +8.86 |
| I16 | -98.158 | +0.03 | +6.28 | +9.18 |
| I17 | -98.652 | +0.53 | +7.66 | +10.13 |
| I18 | -97.635 | -0.49 | +3.85 | +5.61 |
| I19 | -98.297 | +0.17 | +6.03 | +8.94 |
| I20 | -98.227 | +0.10 | +6.16 | +7.88 |

The Madelung potentials are Ewald sums over point charges at the other nuclei. A higher one binds electrons more tightly, but it leaves out the atom's own charge and the shapes of its neighbours, so it need not follow small shifts. Their energy, E = ½ Σ qV, is -2.46 eV per atom with the Bader charges and -4.76 with the nominal ones.

## Thermal expansion and heat capacity of polymorph F3

The phonons here are calculated in the learned interatomic potential that was used for the structure search.

A harmonic crystal doesn't expand. A real one does because its frequencies change with strain, so that straining it can lower the phonons' free energy at the cost of some elastic energy. Two routes are taken. The first expands to first order about the static structure, which gives every direction. The second finds the least of the free energy over several volumes, which also gives the bulk modulus against temperature, but it keeps the static shape of the cell at each volume. Neither includes the change of frequency that the phonons' own amplitudes bring.

Polymorph F3 is an ensemble of orderings. The values are for ordering F3-1 (P1, 36 atoms) and ordering F3-3 (P1, 36 atoms), which stand for 90% and 10% of its weight at 300 K, each for itself and for any uncalculated orderings that are assigned to it. Its values are their averages with those weights, scaled to add up to one, at every temperature, and a spread is their weighted standard deviation. Each is a periodic ordering, so disorder within a crystal isn't included.

### Ordering F3-1

The ordering (P1, 36 atoms) was taken from DFT and relaxed again in the learned potential, since phonons need a structure at rest in the forces that are used. Its volume went from 39.008 to 37.916 Å³ per atom, a change of −2.8%, and the furthest that an atom moved within the cell was 0.057 Å. The conventional cell is then a = 10.503, b = 10.516 and c = 12.695 Å, with α = 89.8°, β = 89.6° and γ = 76.8°.

The force constants come from moving each of the 36 atoms of the primitive cell by ±0.02 Å along three axes, in a supercell of 144 atoms whose shortest repeat is 18.2 Å. On a mesh of 8×8×6 wave vectors, which avoids Γ, the frequencies reach 8.97 THz and average 2.30 THz. The lowest is 0.09 THz, so none is imaginary.

The mesh's modes are spread as follows, per atom of the crystal. Each mode is divided among the elements by their shares of its kinetic energy.

| Frequency (THz) | All | Mg | Rb | I | Hg | Tl |
| --- | --- | --- | --- | --- | --- | --- |
| 0.00 to 0.30 | 0.0113 | 0.0002 | 0.0004 | 0.0057 | 0.0009 | 0.0041 |
| 0.30 to 0.60 | 0.1204 | 0.0014 | 0.0061 | 0.0530 | 0.0084 | 0.0514 |
| 0.60 to 0.90 | 0.3477 | 0.0035 | 0.0127 | 0.1023 | 0.0383 | 0.1908 |
| 0.90 to 1.20 | 0.4476 | 0.0060 | 0.0212 | 0.1874 | 0.0375 | 0.1956 |
| 1.20 to 1.50 | 0.4540 | 0.0066 | 0.0297 | 0.2796 | 0.0352 | 0.1028 |
| 1.50 to 1.79 | 0.3707 | 0.0064 | 0.0309 | 0.2671 | 0.0060 | 0.0603 |
| 1.79 to 2.09 | 0.3595 | 0.0086 | 0.0421 | 0.2794 | 0.0022 | 0.0273 |
| 2.09 to 2.39 | 0.2624 | 0.0061 | 0.0156 | 0.2204 | 0.0009 | 0.0193 |
| 2.39 to 2.69 | 0.0987 | 0.0006 | 0.0076 | 0.0766 | 0.0001 | 0.0137 |
| 2.99 to 3.29 | 0.0278 | 0.0000 | 0.0000 | 0.0228 | 0.0048 | 0.0001 |
| 3.29 to 3.59 | 0.0787 | 0.0007 | 0.0001 | 0.0772 | 0.0001 | 0.0005 |
| 3.59 to 3.89 | 0.0324 | 0.0000 | 0.0000 | 0.0320 | 0.0000 | 0.0003 |
| 4.49 to 4.78 | 0.0278 | 0.0000 | 0.0000 | 0.0184 | 0.0093 | 0.0001 |
| 5.68 to 5.98 | 0.0278 | 0.0225 | 0.0000 | 0.0052 | 0.0001 | 0.0001 |
| 5.98 to 6.28 | 0.0278 | 0.0001 | 0.0000 | 0.0050 | 0.0226 | 0.0000 |
| 6.88 to 7.18 | 0.0543 | 0.0469 | 0.0000 | 0.0072 | 0.0000 | 0.0001 |
| 7.18 to 7.48 | 0.0291 | 0.0252 | 0.0000 | 0.0038 | 0.0000 | 0.0001 |
| 7.48 to 7.77 | 0.0544 | 0.0480 | 0.0000 | 0.0063 | 0.0000 | 0.0001 |
| 7.77 to 8.07 | 0.0289 | 0.0256 | 0.0000 | 0.0032 | 0.0000 | 0.0000 |
| 8.07 to 8.37 | 0.0359 | 0.0318 | 0.0000 | 0.0040 | 0.0000 | 0.0000 |
| 8.37 to 8.67 | 0.0713 | 0.0644 | 0.0000 | 0.0069 | 0.0000 | 0.0001 |
| 8.67 to 8.97 | 0.0317 | 0.0286 | 0.0000 | 0.0030 | 0.0000 | 0.0000 |

#### Heat capacity and entropy

With x = hν/kT, a mode adds k·x²eˣ/(eˣ − 1)² to the heat capacity, k[x/(eˣ − 1) − ln(1 − e⁻ˣ)] to the entropy, and hν/2 + kT ln(1 − e⁻ˣ) to the free energy. These are averaged over the mesh, and given per atom. The mean square frequency is 9.75 THz², which corresponds to a Debye temperature of (h/k)·√(5⟨ν²⟩/3) = 193 K.

| T (K) | Free energy (meV) | Energy (meV) | Entropy (k) | Cv (k) | Cv (J/(g K)) |
| --- | --- | --- | --- | --- | --- |
| 0 | 14.26 | 14.26 | 0.0000 | 0.0000 | 0.0000 |
| 30 | 13.17 | 16.16 | 1.1549 | 1.6370 | 0.1012 |
| 40 | 11.95 | 17.72 | 1.6742 | 1.9624 | 0.1213 |
| 50 | 10.31 | 19.51 | 2.1359 | 2.1696 | 0.1341 |
| 75 | 4.64 | 24.54 | 3.0784 | 2.4649 | 0.1524 |
| 100 | −2.81 | 30.04 | 3.8118 | 2.6280 | 0.1624 |
| 125 | −11.69 | 35.82 | 4.4101 | 2.7302 | 0.1688 |
| 150 | −21.74 | 41.78 | 4.9142 | 2.7974 | 0.1729 |
| 200 | −44.75 | 54.02 | 5.7310 | 2.8758 | 0.1778 |
| 250 | −70.89 | 66.51 | 6.3776 | 2.9169 | 0.1803 |
| 300 | −99.55 | 79.13 | 6.9117 | 2.9408 | 0.1818 |
| 350 | −130.33 | 91.84 | 7.3662 | 2.9558 | 0.1827 |
| 400 | −162.94 | 104.59 | 7.7616 | 2.9658 | 0.1833 |
| 450 | −197.15 | 117.39 | 8.1113 | 2.9727 | 0.1837 |
| 500 | −232.79 | 130.21 | 8.4248 | 2.9777 | 0.1841 |
| 600 | −307.80 | 155.90 | 8.9684 | 2.9843 | 0.1845 |
| 700 | −387.12 | 181.64 | 9.4287 | 2.9884 | 0.1847 |
| 800 | −470.13 | 207.40 | 9.8279 | 2.9910 | 0.1849 |
| 900 | −556.36 | 233.18 | 10.1803 | 2.9928 | 0.1850 |
| 1000 | −645.47 | 258.98 | 10.4957 | 2.9941 | 0.1851 |

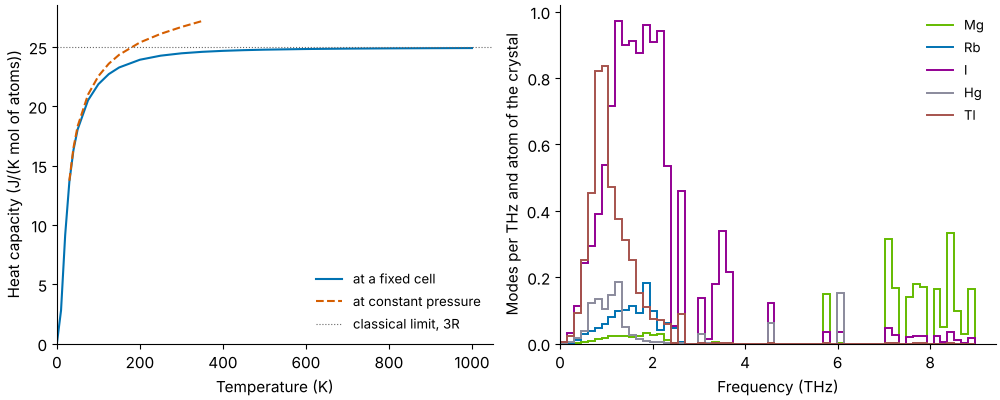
The lattice's heat capacity in ordering F3-1 (left), and the density of the phonons from which it comes, divided among the elements by their shares of each mode's kinetic energy (right). The curve at constant pressure ends before the strain from warming passes 1.7% in the mean or 3% in one direction.

#### Stiffness

The cell was strained by ±0.6% in each of the six Voigt directions, with shears as engineering strains, and its atoms were relaxed each time. x, y and z are the Cartesian axes in which the conventional cell's unit vectors are a = (1.000, 0.000, 0.000), b = (0.229, 0.974, 0.000), c = (0.007, 0.002, 1.000). Stresses are in GPa, and positive in tension.

| Strain | xx | yy | zz | yz | xz | xy | Energy (meV/atom) | Largest shift (Å) |
| --- | --- | --- | --- | --- | --- | --- | --- | --- |
| +xx | 0.174 | 0.047 | 0.058 | 0.000 | −0.008 | −0.001 | 0.127 | 0.016 |
| −xx | −0.187 | −0.049 | −0.062 | −0.001 | 0.008 | 0.002 | 0.134 | 0.015 |
| +yy | 0.046 | 0.156 | 0.052 | −0.008 | 0.000 | 0.014 | 0.114 | 0.018 |
| −yy | −0.049 | −0.170 | −0.057 | 0.006 | 0.000 | −0.014 | 0.119 | 0.016 |
| +zz | 0.058 | 0.053 | 0.135 | −0.003 | −0.006 | 0.009 | 0.097 | 0.017 |
| −zz | −0.062 | −0.056 | −0.145 | 0.002 | 0.006 | −0.010 | 0.102 | 0.016 |
| +yz | 0.000 | −0.007 | −0.003 | 0.046 | 0.008 | −0.002 | 0.035 | 0.011 |
| −yz | −0.001 | 0.006 | 0.001 | −0.047 | −0.008 | 0.001 | 0.033 | 0.011 |
| +xz | −0.009 | 0.000 | −0.007 | 0.008 | 0.055 | 0.000 | 0.039 | 0.010 |
| −xz | 0.007 | 0.000 | 0.006 | −0.008 | −0.055 | −0.001 | 0.041 | 0.011 |
| +xy | −0.002 | 0.014 | 0.009 | −0.002 | 0.001 | 0.027 | 0.021 | 0.013 |
| −xy | 0.002 | −0.015 | −0.010 | 0.001 | 0.000 | −0.028 | 0.020 | 0.013 |

Each column of the stiffness is the difference between two such stresses over 0.012. So C₁₁ = (0.174 − (−0.187))/0.012 = 30.1 GPa. Making the matrix symmetric and giving it the relaxed structure's symmetry changes no entry by more than 0.1 GPa.

| C (GPa) | xx | yy | zz | yz | xz | xy |
| --- | --- | --- | --- | --- | --- | --- |
| xx | 30.1 | 7.9 | 10.1 | 0.1 | −1.4 | −0.3 |
| yy | 7.9 | 27.2 | 9.1 | −1.1 | 0.0 | 2.4 |
| zz | 10.1 | 9.1 | 23.4 | −0.4 | −1.0 | 1.5 |
| yz | 0.1 | −1.1 | −0.4 | 7.7 | 1.3 | −0.3 |
| xz | −1.4 | 0.0 | −1.0 | 1.3 | 9.1 | 0.1 |
| xy | −0.3 | 2.4 | 1.5 | −0.3 | 0.1 | 4.6 |

Its least eigenvalue is 4.2 GPa, so it resists every strain. Its inverse is the compliance S, and one over the sum of S's upper left nine entries is the static bulk modulus under even pressure, 14.4 GPa.

#### Grüneisen parameters

The force constants were calculated again in each of the twelve strained cells. A mode with eigenvector e and angular frequency ω then has γᵢ = −⟨e|∂D/∂εᵢ|e⟩/(2ω²) = −∂ln ω/∂εᵢ, where D is the dynamical matrix, and its volume parameter is the mean of γ along x, y and z. The optical modes at Γ are these. Modes within 0.005 THz share their mean. No separate long-range electric term is added to the phonons, so the splitting of longitudinal from transverse optical modes is missing at Γ and rough near it.

| Mode | THz | Mostly | γ xx | γ yy | γ zz | γ volume |
| --- | --- | --- | --- | --- | --- | --- |
| 4 | 0.52 | Tl 51% | 1.90 | 4.21 | 1.15 | 2.42 |
| 5 | 0.57 | I 62% | 2.84 | 4.43 | 3.45 | 3.58 |
| 6 | 0.63 | Tl 69% | 6.47 | 4.08 | 3.04 | 4.53 |
| 7 | 0.65 | Tl 72% | 2.78 | 3.34 | 3.11 | 3.08 |
| 8 | 0.68 | Tl 56% | 2.03 | 2.88 | 2.59 | 2.50 |
| 9 | 0.71 | Tl 36% | 3.27 | 3.07 | 2.06 | 2.80 |
| 10 | 0.73 | Tl 51% | 3.94 | 2.22 | 2.00 | 2.72 |
| 11 | 0.78 | Tl 49% | 2.87 | 2.64 | 2.74 | 2.75 |
| 12 | 0.80 | Tl 42% | 2.16 | 1.81 | 2.02 | 2.00 |
| 13 | 0.82 | Tl 61% | 2.88 | 3.17 | 2.42 | 2.82 |
| 14 | 0.82 | Tl 71% | 3.40 | 2.07 | 2.49 | 2.66 |
| 15 | 0.83 | Tl 66% | 2.59 | 2.07 | 3.13 | 2.60 |
| 16 | 0.85 | Tl 49% | 2.88 | 2.48 | 2.98 | 2.78 |
| 17 | 0.86 | Tl 68% | 2.41 | 1.64 | 2.47 | 2.17 |
| 18 | 0.86 | Tl 54% | 2.29 | 1.44 | 1.59 | 1.77 |
| 19 | 0.90 | Tl 67% | 3.30 | 3.03 | 1.54 | 2.62 |
| 20 | 0.91 | Tl 45% | 3.30 | 3.03 | 1.54 | 2.62 |
| 21 | 0.94 | Tl 53% | 3.45 | 1.42 | 2.12 | 2.33 |
| 22 | 0.95 | Tl 46% | 2.78 | 2.53 | 2.99 | 2.77 |
| 23 | 0.98 | Tl 55% | 3.03 | 3.41 | 1.41 | 2.62 |
| 24 | 0.99 | I 46% | 2.47 | 2.26 | 3.45 | 2.73 |
| 25 | 1.02 | Tl 45% | 1.41 | 2.43 | 5.09 | 2.98 |
| 26 | 1.04 | Tl 67% | 2.30 | 2.13 | 2.26 | 2.23 |
| 27 | 1.04 | I 53% | 3.31 | 1.68 | 3.22 | 2.73 |
| 28 | 1.09 | I 50% | 2.40 | 2.80 | 3.53 | 2.91 |
| 29 | 1.11 | I 33% | 3.23 | 1.55 | 2.61 | 2.46 |
| 30 | 1.12 | I 44% | 2.93 | 2.46 | 3.30 | 2.90 |
| 31 | 1.14 | I 46% | 2.09 | 0.94 | 3.03 | 2.02 |
| 32 | 1.15 | I 61% | 3.35 | 1.09 | 2.78 | 2.41 |
| 33 | 1.17 | I 58% | 2.65 | 2.79 | 2.74 | 2.73 |
| 34 | 1.20 | I 51% | 2.43 | 2.29 | 2.96 | 2.56 |
| 35 | 1.22 | I 58% | 2.15 | 2.63 | 2.72 | 2.50 |
| 36 | 1.23 | I 47% | 2.44 | 2.32 | 2.67 | 2.48 |
| 37 | 1.24 | I 41% | 1.73 | 1.87 | 2.55 | 2.05 |
| 38 | 1.27 | I 70% | 2.95 | 2.30 | 2.41 | 2.56 |
| 39 | 1.27 | I 72% | 2.63 | 3.26 | 3.38 | 3.09 |
| 40 | 1.30 | I 61% | 3.73 | 2.60 | 3.07 | 3.13 |
| 41 | 1.31 | I 70% | 2.62 | 2.26 | 2.26 | 2.38 |
| 42 | 1.32 | I 52% | 1.72 | 2.54 | 3.61 | 2.62 |
| 43 | 1.36 | I 55% | 3.19 | 2.69 | 2.47 | 2.79 |
| 44 | 1.39 | I 65% | 1.68 | 1.98 | 2.02 | 1.89 |
| 45 | 1.40 | I 67% | 1.70 | 2.30 | 2.92 | 2.31 |
| 46 | 1.42 | I 68% | 1.92 | 1.57 | 2.11 | 1.87 |
| 47 | 1.45 | I 70% | 2.65 | 2.15 | 2.19 | 2.33 |
| 48 | 1.46 | I 70% | 2.04 | 2.74 | 2.62 | 2.47 |
| 49 | 1.47 | I 61% | 2.42 | 1.98 | 1.99 | 2.13 |
| 50 | 1.50 | I 67% | 3.03 | 1.73 | 1.71 | 2.15 |
| 51 | 1.52 | I 63% | 1.47 | 2.09 | 2.10 | 1.89 |
| 52 | 1.53 | I 79% | 2.57 | 2.03 | 2.29 | 2.29 |
| 53 | 1.54 | I 62% | 2.26 | 1.74 | 2.18 | 2.06 |
| 54 | 1.56 | I 64% | 1.94 | 2.36 | 1.72 | 2.01 |
| 55 | 1.59 | I 74% | 2.09 | 2.00 | 2.40 | 2.16 |
| 56 | 1.59 | I 67% | 2.78 | 1.84 | 2.16 | 2.26 |
| 57 | 1.63 | I 76% | 1.67 | 2.20 | 1.74 | 1.87 |
| 58 | 1.66 | I 77% | 2.64 | 2.04 | 2.05 | 2.24 |
| 59 | 1.67 | I 74% | 2.27 | 2.34 | 2.01 | 2.20 |
| 60 | 1.69 | I 65% | 1.45 | 2.35 | 1.54 | 1.78 |
| 61 | 1.70 | I 75% | 2.20 | 1.73 | 1.68 | 1.87 |
| 62 | 1.73 | I 69% | 1.47 | 2.08 | 2.63 | 2.06 |
| 63 | 1.77 | I 57% | 2.72 | 1.90 | 3.16 | 2.59 |
| 64 | 1.79 | I 84% | 1.82 | 1.73 | 2.19 | 1.92 |
| 65 | 1.81 | I 90% | 2.26 | 2.33 | 1.82 | 2.14 |
| 66 | 1.82 | I 62% | 2.26 | 2.33 | 1.82 | 2.14 |
| 67 | 1.86 | I 60% | 2.23 | 1.98 | 2.91 | 2.38 |
| 68 | 1.89 | I 67% | 1.99 | 2.34 | 2.10 | 2.14 |
| 69 | 1.91 | I 83% | 1.24 | 2.02 | 1.93 | 1.73 |
| 70 | 1.93 | I 78% | 1.98 | 1.60 | 0.89 | 1.49 |
| 71 | 1.96 | I 87% | 1.45 | 2.04 | 2.34 | 1.94 |
| 72 | 1.97 | I 84% | 1.98 | 2.28 | 1.65 | 1.97 |
| 73 | 1.99 | I 72% | 2.23 | 2.59 | 1.42 | 2.08 |
| 74 | 2.00 | I 81% | 1.51 | 1.90 | 2.63 | 2.02 |
| 75 | 2.04 | I 81% | 1.90 | 1.91 | 2.12 | 1.98 |
| 76 | 2.08 | I 84% | 1.38 | 1.53 | 0.53 | 1.14 |
| 77 | 2.09 | I 84% | 2.48 | 1.11 | 1.77 | 1.79 |
| 78 | 2.13 | I 90% | 1.80 | 0.95 | 1.84 | 1.53 |
| 79 | 2.16 | I 87% | 1.57 | 1.63 | 1.78 | 1.66 |
| 80 | 2.17 | I 85% | 0.96 | 1.42 | 1.50 | 1.30 |
| 81 | 2.19 | I 86% | 1.46 | 0.99 | 1.06 | 1.17 |
| 82 | 2.22 | I 90% | 1.21 | 1.92 | 1.53 | 1.56 |
| 83 | 2.24 | I 87% | 1.14 | 1.39 | 1.30 | 1.28 |
| 84 | 2.27 | I 92% | 1.04 | 2.18 | 1.21 | 1.48 |
| 85 | 2.32 | I 88% | 1.40 | 1.44 | 1.40 | 1.41 |
| 86 | 2.40 | I 55% | 1.89 | 1.20 | 4.28 | 2.46 |
| 87 | 2.58 | I 82% | 0.30 | 0.23 | 1.79 | 0.77 |
| 88 | 2.58 | I 82% | 0.48 | 0.05 | 1.81 | 0.78 |
| 89 | 2.67 | I 85% | 0.17 | 0.16 | 2.22 | 0.85 |
| 90 | 3.14 | I 82% | 0.97 | 0.48 | 0.10 | 0.52 |
| 91 | 3.35 | I 97% | 0.67 | 0.64 | 0.70 | 0.67 |
| 92 | 3.48 | I 100% | 0.75 | 0.68 | 0.25 | 0.56 |
| 93 | 3.57 | I 99% | 0.58 | 0.54 | 0.49 | 0.54 |
| 94 | 3.61 | I 99% | 0.85 | 0.75 | 0.39 | 0.66 |
| 95 | 4.49 | I 66% | 0.68 | 0.07 | −0.40 | 0.12 |
| 96 | 5.79 | Mg 81% | 0.30 | 0.16 | −0.25 | 0.07 |
| 97 | 6.07 | Hg 82% | 0.48 | 0.00 | −0.23 | 0.08 |
| 98 | 7.06 | Mg 87% | 0.80 | 0.71 | 0.03 | 0.51 |
| 99 | 7.09 | Mg 87% | 0.75 | 0.74 | −0.03 | 0.49 |
| 100 | 7.24 | Mg 87% | 0.73 | 0.59 | 0.20 | 0.51 |
| 101 | 7.57 | Mg 88% | 0.68 | 0.40 | 0.26 | 0.45 |
| 102 | 7.71 | Mg 89% | 0.63 | 0.42 | 0.20 | 0.42 |
| 103 | 7.83 | Mg 89% | 0.78 | 0.36 | 0.18 | 0.44 |
| 104 | 8.13 | Mg 88% | 0.89 | 0.54 | 0.72 | 0.72 |
| 105 | 8.36 | Mg 90% | 0.57 | 0.55 | 0.36 | 0.49 |
| 106 | 8.44 | Mg 91% | 0.41 | 0.39 | 0.37 | 0.39 |
| 107 | 8.48 | Mg 90% | 0.48 | 0.49 | 0.41 | 0.46 |
| 108 | 8.82 | Mg 90% | 0.58 | 0.66 | 0.71 | 0.65 |

Over the whole mesh, with the branches numbered by frequency at each wave vector:

| Branch | Range (THz) | Mean γ | Its standard deviation | Heat capacity at 300 K (k) | Mostly |
| --- | --- | --- | --- | --- | --- |
| 1 | 0.09 to 0.49 | 3.19 | 1.01 | 0.989 | I 49% |
| 2 | 0.11 to 0.54 | 3.05 | 0.47 | 1.000 | I 45% |
| 3 | 0.18 to 0.57 | 3.22 | 0.53 | 0.999 | Tl 44% |
| 4 | 0.47 to 0.60 | 3.13 | 0.48 | 0.999 | Tl 46% |
| 5 | 0.54 to 0.63 | 3.01 | 0.36 | 0.999 | I 43% |
| 6 | 0.59 to 0.67 | 2.97 | 0.40 | 0.999 | Tl 48% |
| 7 | 0.60 to 0.70 | 3.07 | 0.39 | 0.999 | Tl 50% |
| 8 | 0.65 to 0.73 | 2.90 | 0.35 | 0.999 | Tl 52% |
| 9 | 0.68 to 0.75 | 2.94 | 0.35 | 0.999 | Tl 49% |
| 10 | 0.71 to 0.78 | 2.88 | 0.32 | 0.999 | Tl 49% |
| 11 | 0.74 to 0.81 | 2.84 | 0.33 | 0.999 | Tl 53% |
| 12 | 0.76 to 0.82 | 2.81 | 0.32 | 0.999 | Tl 55% |
| 13 | 0.79 to 0.85 | 2.73 | 0.30 | 0.999 | Tl 59% |
| 14 | 0.81 to 0.87 | 2.85 | 0.30 | 0.999 | Tl 60% |
| 15 | 0.82 to 0.88 | 2.78 | 0.33 | 0.998 | Tl 61% |
| 16 | 0.84 to 0.89 | 2.67 | 0.26 | 0.998 | Tl 61% |
| 17 | 0.86 to 0.91 | 2.55 | 0.24 | 0.998 | Tl 62% |
| 18 | 0.87 to 0.93 | 2.48 | 0.22 | 0.998 | Tl 63% |
| 19 | 0.89 to 0.94 | 2.51 | 0.22 | 0.998 | Tl 63% |
| 20 | 0.91 to 0.96 | 2.50 | 0.20 | 0.998 | Tl 60% |
| 21 | 0.93 to 0.98 | 2.48 | 0.20 | 0.998 | Tl 58% |
| 22 | 0.95 to 0.99 | 2.47 | 0.20 | 0.998 | Tl 54% |
| 23 | 0.96 to 1.01 | 2.50 | 0.23 | 0.998 | Tl 50% |
| 24 | 0.98 to 1.02 | 2.53 | 0.22 | 0.998 | Tl 48% |
| 25 | 1.01 to 1.06 | 2.52 | 0.26 | 0.998 | Tl 46% |
| 26 | 1.03 to 1.08 | 2.58 | 0.22 | 0.998 | I 45% |
| 27 | 1.04 to 1.09 | 2.58 | 0.24 | 0.998 | I 46% |
| 28 | 1.06 to 1.10 | 2.56 | 0.25 | 0.998 | I 46% |
| 29 | 1.08 to 1.13 | 2.55 | 0.26 | 0.997 | I 48% |
| 30 | 1.10 to 1.15 | 2.50 | 0.27 | 0.997 | I 50% |
| 31 | 1.12 to 1.16 | 2.63 | 0.33 | 0.997 | I 51% |
| 32 | 1.15 to 1.18 | 2.62 | 0.40 | 0.997 | I 53% |
| 33 | 1.16 to 1.20 | 2.60 | 0.37 | 0.997 | I 54% |
| 34 | 1.18 to 1.21 | 2.57 | 0.32 | 0.997 | I 58% |
| 35 | 1.19 to 1.23 | 2.58 | 0.32 | 0.997 | I 57% |
| 36 | 1.21 to 1.25 | 2.54 | 0.28 | 0.997 | I 56% |
| 37 | 1.23 to 1.26 | 2.58 | 0.26 | 0.997 | I 58% |
| 38 | 1.25 to 1.28 | 2.41 | 0.29 | 0.997 | I 58% |
| 39 | 1.26 to 1.30 | 2.38 | 0.27 | 0.997 | I 58% |
| 40 | 1.28 to 1.32 | 2.46 | 0.24 | 0.996 | I 60% |
| 41 | 1.30 to 1.33 | 2.40 | 0.20 | 0.996 | I 62% |
| 42 | 1.31 to 1.35 | 2.39 | 0.20 | 0.996 | I 62% |
| 43 | 1.33 to 1.36 | 2.43 | 0.20 | 0.996 | I 64% |
| 44 | 1.35 to 1.39 | 2.30 | 0.20 | 0.996 | I 66% |
| 45 | 1.37 to 1.41 | 2.29 | 0.17 | 0.996 | I 66% |
| 46 | 1.38 to 1.43 | 2.20 | 0.17 | 0.996 | I 66% |
| 47 | 1.40 to 1.45 | 2.10 | 0.18 | 0.996 | I 64% |
| 48 | 1.42 to 1.48 | 2.06 | 0.17 | 0.996 | I 63% |
| 49 | 1.44 to 1.51 | 2.10 | 0.17 | 0.995 | I 65% |
| 50 | 1.46 to 1.52 | 2.11 | 0.20 | 0.995 | I 67% |
| 51 | 1.48 to 1.53 | 2.04 | 0.18 | 0.995 | I 66% |
| 52 | 1.50 to 1.55 | 2.12 | 0.17 | 0.995 | I 67% |
| 53 | 1.53 to 1.58 | 2.08 | 0.15 | 0.995 | I 70% |
| 54 | 1.55 to 1.59 | 2.05 | 0.16 | 0.995 | I 68% |
| 55 | 1.57 to 1.62 | 2.08 | 0.18 | 0.995 | I 70% |
| 56 | 1.59 to 1.64 | 2.06 | 0.17 | 0.994 | I 69% |
| 57 | 1.61 to 1.66 | 1.97 | 0.16 | 0.994 | I 71% |
| 58 | 1.64 to 1.68 | 2.01 | 0.13 | 0.994 | I 74% |
| 59 | 1.66 to 1.71 | 2.03 | 0.12 | 0.994 | I 77% |
| 60 | 1.68 to 1.73 | 2.04 | 0.12 | 0.994 | I 76% |
| 61 | 1.70 to 1.75 | 2.01 | 0.12 | 0.994 | I 77% |
| 62 | 1.72 to 1.78 | 2.04 | 0.11 | 0.993 | I 75% |
| 63 | 1.75 to 1.81 | 2.11 | 0.16 | 0.993 | I 77% |
| 64 | 1.78 to 1.83 | 2.09 | 0.15 | 0.993 | I 75% |
| 65 | 1.81 to 1.85 | 2.10 | 0.17 | 0.993 | I 73% |
| 66 | 1.82 to 1.87 | 2.11 | 0.21 | 0.993 | I 72% |
| 67 | 1.85 to 1.89 | 2.06 | 0.24 | 0.993 | I 72% |
| 68 | 1.87 to 1.91 | 1.94 | 0.21 | 0.992 | I 74% |
| 69 | 1.89 to 1.93 | 1.86 | 0.20 | 0.992 | I 77% |
| 70 | 1.91 to 1.95 | 1.79 | 0.19 | 0.992 | I 78% |
| 71 | 1.94 to 1.98 | 1.94 | 0.21 | 0.992 | I 79% |
| 72 | 1.96 to 1.99 | 1.98 | 0.23 | 0.992 | I 78% |
| 73 | 1.98 to 2.01 | 1.98 | 0.24 | 0.992 | I 80% |
| 74 | 2.00 to 2.05 | 1.79 | 0.19 | 0.991 | I 83% |
| 75 | 2.02 to 2.09 | 1.73 | 0.17 | 0.991 | I 86% |
| 76 | 2.05 to 2.10 | 1.62 | 0.23 | 0.991 | I 85% |
| 77 | 2.08 to 2.13 | 1.62 | 0.15 | 0.991 | I 85% |
| 78 | 2.10 to 2.15 | 1.56 | 0.17 | 0.990 | I 86% |
| 79 | 2.12 to 2.17 | 1.50 | 0.14 | 0.990 | I 86% |
| 80 | 2.14 to 2.21 | 1.51 | 0.13 | 0.990 | I 86% |
| 81 | 2.18 to 2.23 | 1.39 | 0.13 | 0.990 | I 87% |
| 82 | 2.21 to 2.26 | 1.43 | 0.14 | 0.989 | I 88% |
| 83 | 2.24 to 2.29 | 1.49 | 0.09 | 0.989 | I 86% |
| 84 | 2.27 to 2.34 | 1.50 | 0.07 | 0.989 | I 83% |
| 85 | 2.30 to 2.38 | 1.47 | 0.11 | 0.988 | I 83% |
| 86 | 2.37 to 2.40 | 2.35 | 0.13 | 0.988 | I 50% |
| 87 | 2.57 to 2.59 | 0.71 | 0.10 | 0.986 | I 77% |
| 88 | 2.58 to 2.65 | 0.84 | 0.08 | 0.986 | I 85% |
| 89 | 2.66 to 2.69 | 0.89 | 0.03 | 0.985 | I 86% |
| 90 | 3.12 to 3.14 | 0.49 | 0.01 | 0.979 | I 82% |
| 91 | 3.35 to 3.38 | 0.68 | 0.01 | 0.976 | I 96% |
| 92 | 3.48 to 3.51 | 0.58 | 0.01 | 0.974 | I 99% |
| 93 | 3.57 to 3.60 | 0.54 | 0.01 | 0.973 | I 99% |
| 94 | 3.61 to 3.63 | 0.66 | 0.00 | 0.973 | I 99% |
| 95 | 4.50 to 4.52 | 0.12 | 0.01 | 0.958 | I 66% |
| 96 | 5.77 to 5.82 | 0.07 | 0.00 | 0.931 | Mg 81% |
| 97 | 6.07 to 6.08 | 0.09 | 0.00 | 0.925 | Hg 81% |
| 98 | 7.04 to 7.11 | 0.49 | 0.01 | 0.900 | Mg 87% |
| 99 | 7.09 to 7.19 | 0.51 | 0.02 | 0.898 | Mg 87% |
| 100 | 7.19 to 7.24 | 0.52 | 0.01 | 0.896 | Mg 87% |
| 101 | 7.56 to 7.65 | 0.46 | 0.01 | 0.885 | Mg 88% |
| 102 | 7.68 to 7.78 | 0.40 | 0.01 | 0.882 | Mg 88% |
| 103 | 7.82 to 7.88 | 0.45 | 0.01 | 0.878 | Mg 89% |
| 104 | 8.12 to 8.19 | 0.70 | 0.01 | 0.870 | Mg 88% |
| 105 | 8.36 to 8.43 | 0.47 | 0.03 | 0.863 | Mg 90% |
| 106 | 8.41 to 8.49 | 0.45 | 0.04 | 0.861 | Mg 90% |
| 107 | 8.44 to 8.71 | 0.44 | 0.03 | 0.857 | Mg 90% |
| 108 | 8.82 to 8.97 | 0.63 | 0.03 | 0.848 | Mg 90% |

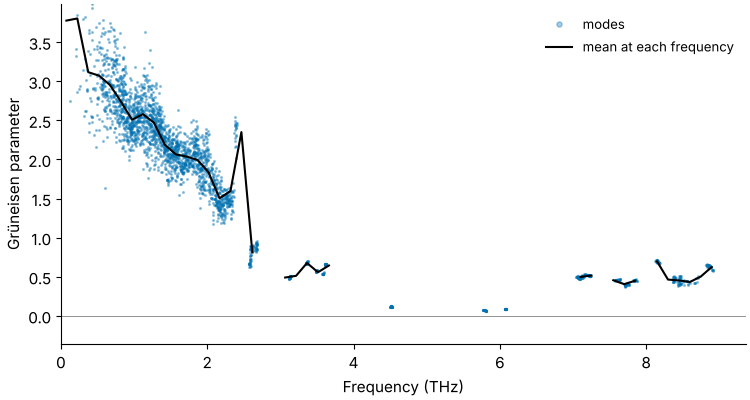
The volume Grüneisen parameters of 2,500 modes of ordering F3-1 picked at random from the mesh, of which 10 lie outside the plot. A positive one softens as the crystal swells. Modes with a negative one hold 0.0% of the heat capacity at 300 K.

#### Expansion to first order

Warming at a fixed cell builds up a thermal pressure, positive in compression, whose slope with temperature is Σ c·γᵢ/V over the modes, where c is a mode's heat capacity. Letting the cell yield turns that into α = S·Σ c·γ/V. At 300 K, Cv = 2.9408 k per atom and V = 37.916 Å³ per atom, so Cv/V = 1.0709 MPa/K.

| Direction | γ, weighted by heat capacity | Thermal pressure's slope (MPa/K) | α (10⁻⁶/K) |
| --- | --- | --- | --- |
| xx | 2.032 | 2.176 | 39.18 |
| yy | 1.870 | 2.002 | 49.01 |
| zz | 1.966 | 2.105 | 60.00 |
| yz | −0.038 | −0.041 | −0.95 |
| xz | 0.020 | 0.022 | 16.12 |
| xy | −0.160 | −0.171 | −80.08 |

The first three add up to a volume coefficient of 148.2×10⁻⁶/K, and the shears are engineering strains. The tensor's principal values are 3.2, 59.3, 85.7×10⁻⁶/K. Zero-point motion alone swells the static cell by 0.53% in volume. The heat capacity at constant pressure adds T·V·α·C·α, which is 0.2668 k per atom at 300 K.

| T (K) | γ = αBV/Cv | α along a (10⁻⁶/K) | along b | along c | α volume | Volume over the static one (%) | Cp (J/(K mol of atoms)) |
| --- | --- | --- | --- | --- | --- | --- | --- |
| 30 | 2.441 | 26.03 | 19.31 | 40.92 | 100.87 | 0.670 | 13.715 |
| 40 | 2.358 | 29.84 | 22.47 | 48.03 | 116.85 | 0.780 | 16.503 |
| 50 | 2.301 | 32.09 | 24.39 | 52.08 | 126.04 | 0.902 | 18.310 |
| 75 | 2.200 | 35.05 | 26.96 | 56.59 | 136.92 | 1.233 | 20.971 |
| 100 | 2.133 | 36.55 | 28.29 | 58.24 | 141.53 | 1.581 | 22.528 |
| 125 | 2.088 | 37.44 | 29.09 | 59.01 | 143.96 | 1.939 | 23.575 |
| 150 | 2.059 | 38.01 | 29.60 | 59.42 | 145.41 | 2.300 | 24.329 |
| 200 | 2.024 | 38.65 | 30.19 | 59.83 | 146.97 | 3.032 | 25.367 |
| 250 | 2.006 | 38.98 | 30.49 | 60.01 | 147.75 | 3.769 | 26.091 |
| 300 | 1.996 | 39.17 | 30.67 | 60.12 | 148.19 | 4.509 | 26.669 |
| 350 | 1.989 | 39.29 | 30.78 | 60.18 | 148.46 | 5.251 | 27.172 |

Under 30 K the mesh is too coarse for the few modes that count. By 400 K the strain from warming has passed 1.7% in the mean or 3% in one direction, and a theory of first order gives no value.

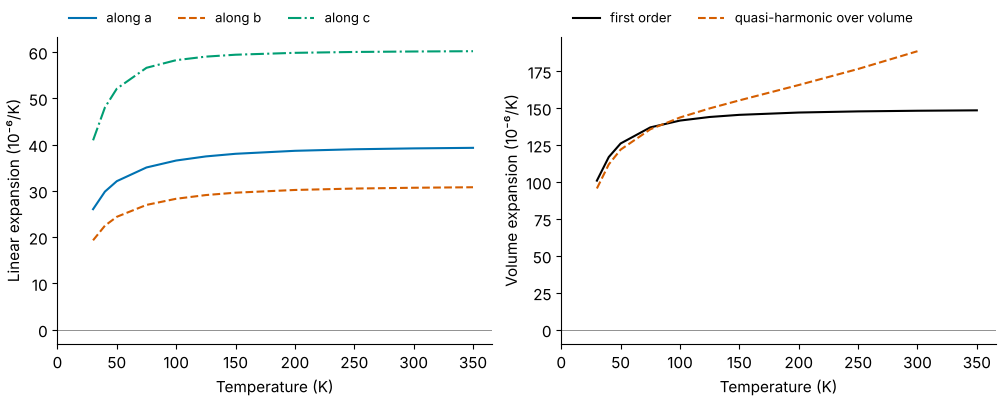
The coefficients of thermal expansion of ordering F3-1, along the conventional cell's axes to first order (left) and of its volume (right). The first-order curves end before the strain from warming passes 1.7% in the mean or 3% in one direction. The quasi-harmonic curve ends where its least free energy leaves the volumes in the fit, or at 1,000 K.

#### The quasi-harmonic approximation over volume

At each of these volumes the cell's shape and the atoms were relaxed in the static potential, and the phonons were calculated again. Energies are in meV per atom, the static one being measured from the static minimum.

| Change (%) | Volume (Å³/atom) | Static energy | Static pressure (GPa) | Lowest mode (THz) | Mean (THz) | Phonons' free energy at 0 K | 300 K | 600 K | 900 K | In the fit |
| --- | --- | --- | --- | --- | --- | --- | --- | --- | --- | --- |
| −3.5 | 36.589 | 2.30 | 0.582 | 0.09 | 2.398 | 14.88 | −94.62 | −298.01 | −541.69 | yes |
| −2.0 | 37.157 | 0.72 | 0.314 | 0.09 | 2.354 | 14.60 | −96.76 | −302.25 | −548.06 | yes |
| −1.0 | 37.536 | 0.18 | 0.151 | 0.09 | 2.327 | 14.43 | −98.09 | −304.89 | −552.00 | yes |
| 0.0 | 37.916 | 0.00 | 0.000 | 0.09 | 2.298 | 14.26 | −99.55 | −307.80 | −556.36 | yes |
| 1.0 | 38.295 | 0.16 | −0.137 | 0.08 | 2.271 | 14.09 | −101.02 | −310.72 | −560.74 | yes |
| 2.0 | 38.674 | 0.64 | −0.266 | 0.08 | 2.245 | 13.92 | −102.46 | −313.59 | −565.04 | yes |
| 3.5 | 39.243 | 1.90 | −0.438 | 0.08 | 2.209 | 13.70 | −104.44 | −317.52 | −570.92 | yes |
| 5.0 | 39.811 | 3.73 | −0.589 | 0.07 | 2.174 | 13.48 | −106.57 | −321.73 | −577.21 | yes |
| 7.0 | 40.570 | 6.93 | −0.758 | 0.07i | 2.130 | 13.21 | −109.40 | −327.33 | −585.55 | no |
| 9.5 | 41.518 | 11.90 | −0.918 | 0.10i | 2.096 | 13.00 | −111.41 | −331.29 | −591.46 | no |

Modes that are imaginary or under 0.1 THz are left out of the sums, and take their entropy with them. So the fit uses the longest run of volumes round the static one in which a real lowest mode keeps a third of its frequency, the share that is left out changes by under 0.05%, the cell relaxed, and the results lie on smooth curves.

The static energy is fitted by a third-order Birch–Murnaghan curve, which gives the calculated pressures within 0.01 GPa, and the phonons' free energy by a parabola, which misses it at 300 K by at most 0.075 meV per atom. Their sum F is least at the equilibrium volume. There B = V·∂²F/∂V², α = (∂s/∂V)/B with s the entropy, and Cp = Cv + T·V·B·α².

| T (K) | Volume (Å³/atom) | B (GPa) | α volume (10⁻⁶/K) | The same to first order | Cp (J/(K mol of atoms)) |
| --- | --- | --- | --- | --- | --- |
| 0 | 38.1041 | 14.2 | 0.0 | 0.0 | 0.000 |
| 50 | 38.2410 | 13.7 | 121.9 | 126.0 | 18.367 |
| 75 | 38.3651 | 13.3 | 135.6 | 136.9 | 20.990 |
| 100 | 38.4989 | 13.0 | 143.6 | 141.5 | 22.531 |
| 125 | 38.6407 | 12.7 | 149.8 | 144.0 | 23.577 |
| 150 | 38.7881 | 12.3 | 155.2 | 145.4 | 24.343 |
| 200 | 39.1007 | 11.6 | 165.6 | 147.0 | 25.445 |
| 250 | 39.4367 | 10.9 | 176.5 | 147.7 | 26.295 |
| 300 | 39.7977 | 10.2 | 188.5 | 148.2 | 27.073 |

By 350 K the least free energy has left the volumes in the fit, and no value is given.

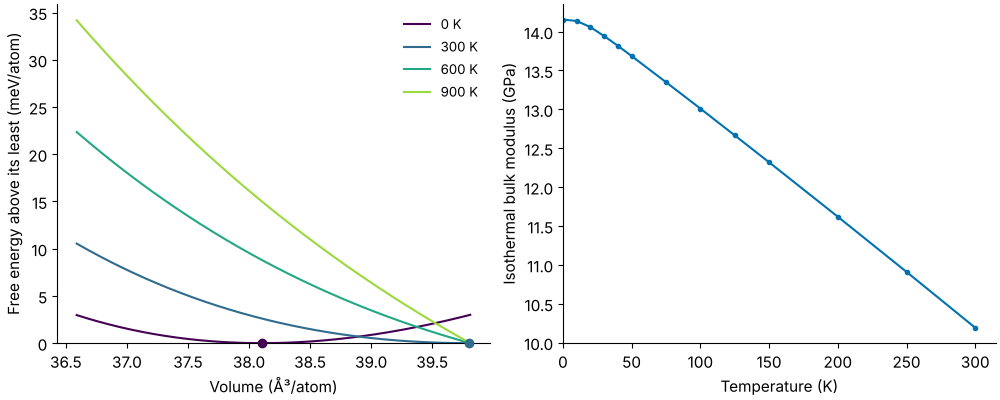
The fitted quasi-harmonic free energy of ordering F3-1 against volume, each curve measured from its own lowest value, with a dot on each minimum that lies inside the range (left). The bulk modulus is the curvature at the minimum (right).

#### Error bars

The first-order calculation was repeated with a supercell of 108 atoms, a mesh of 6×6×4 and strains of ±1.0%. Its lowest mode is 0.08 THz. At 300 K the two runs give the following.

| Run | α along a (10⁻⁶/K) | along b | along c | α volume | γ = αBV/Cv | Static B (GPa) | Cp (J/(K mol of atoms)) | Entropy (J/(K mol of atoms)) |
| --- | --- | --- | --- | --- | --- | --- | --- | --- |
| Main | 39.17 | 30.67 | 60.12 | 148.19 | 2.00 | 14.42 | 26.67 | 57.47 |
| Repeated | 35.27 | 33.34 | 55.33 | 141.16 | 1.90 | 14.44 | 26.46 | 57.48 |

The fit over volume was repeated without an outer volume.

| Fit | B (GPa) | α volume (10⁻⁶/K) |
| --- | --- | --- |
| All volumes | 10.19 | 188.49 |
| Without the smallest | 10.42 | 182.42 |

The potential was tested against r²SCAN+rVV10 in a cell of 36 atoms of ordering F3-1, at rest and with every atom moved at random by about 0.06 Å along each axis, one way and then the opposite way. The part of the forces that changes sign is harmonic, and the part that keeps its sign is anharmonic.

| Part | DFT's rms force (eV/Å) | The potential's over DFT's, by least squares | Rms miss |
| --- | --- | --- | --- |
| Harmonic | 0.2738 | 0.97 | 4% |
| Anharmonic | 0.0427 | 0.96 | 8% |

Scaling each set of constants to match DFT gives a further row. The expansion goes as the cubic constants over the square of the harmonic ones, γ as their plain ratio, B as the harmonic ones, and the entropy as −1.5R times their logarithm.

| Value | Source | Arithmetic | Change |
| --- | --- | --- | --- |
| Volume expansion, first order (10⁻⁶/K) | supercell, mesh and strain | 141.16 − 148.19 | −7.03 |
| Volume expansion, first order (10⁻⁶/K) | the two theories | 188.49 − 148.19 | 40.30 |
| Volume expansion, first order (10⁻⁶/K) | the potential against DFT | 148.19 × (0.97²/0.96 − 1) | −2.95 |
| Volume expansion, quasi-harmonic over volume (10⁻⁶/K) | the two theories | 148.19 − 188.49 | −40.30 |
| Volume expansion, quasi-harmonic over volume (10⁻⁶/K) | the fit's range | 182.42 − 188.49 | −6.07 |
| Volume expansion, quasi-harmonic over volume (10⁻⁶/K) | the potential against DFT | 188.49 × (0.97²/0.96 − 1) | −3.75 |
| Grüneisen parameter, αBV/Cv | supercell, mesh and strain | 1.90 − 2.00 | −0.10 |
| Grüneisen parameter, αBV/Cv | the two theories | 40.30 × 0.0135, which is BV/Cv in 10⁶ K | 0.54 |
| Grüneisen parameter, αBV/Cv | the potential against DFT | 2.00 × (0.97/0.96 − 1) | 0.02 |
| Cp (J/(K mol of atoms)) | supercell, mesh and strain | 26.46 − 26.67 | −0.21 |
| Cp (J/(K mol of atoms)) | the expansion's bar | 2 × 41.01/148.19 × 2.22, which is Cp − Cv | 1.23 |
| Vibrational entropy (J/(K mol of atoms)) | supercell, mesh and strain | 57.48 − 57.47 | 0.01 |
| Vibrational entropy (J/(K mol of atoms)) | the potential against DFT | 1.5R × ln 0.97 | −0.38 |
| Static bulk modulus (GPa) | supercell, mesh and strain | 14.44 − 14.42 | 0.02 |
| Static bulk modulus (GPa) | the potential against DFT | 14.42 × (1/0.97 − 1) | 0.45 |
| Bulk modulus, quasi-harmonic over volume (GPa) | the fit's range | 10.42 − 10.19 | 0.23 |
| Bulk modulus, quasi-harmonic over volume (GPa) | the potential against DFT | 10.19 × (1/0.97 − 1) | 0.32 |

A value's bar is the root of the sum of the squares of its changes, and at least one in the last place that is printed.

### Ordering F3-3

The ordering (P1, 36 atoms) was taken from DFT and relaxed again in the learned potential, since phonons need a structure at rest in the forces that are used. Its volume went from 39.145 to 37.995 Å³ per atom, a change of −2.9%, and the furthest that an atom moved within the cell was 0.057 Å. The conventional cell is then a = 10.522, b = 10.551 and c = 12.666 Å, with α = 89.9°, β = 89.7° and γ = 76.6°.

The force constants come from moving each of the 36 atoms of the primitive cell by ±0.02 Å along three axes, in a supercell of 144 atoms whose shortest repeat is 18.2 Å. On a mesh of 8×8×6 wave vectors, which avoids Γ, the frequencies reach 8.89 THz and average 2.30 THz. The lowest is 0.08 THz, so none is imaginary.

The mesh's modes are spread as follows, per atom of the crystal. Each mode is divided among the elements by their shares of its kinetic energy.

| Frequency (THz) | All | Mg | Rb | I | Hg | Tl |
| --- | --- | --- | --- | --- | --- | --- |
| 0.00 to 0.30 | 0.0135 | 0.0002 | 0.0004 | 0.0067 | 0.0011 | 0.0051 |
| 0.30 to 0.59 | 0.1295 | 0.0014 | 0.0026 | 0.0489 | 0.0093 | 0.0673 |
| 0.59 to 0.89 | 0.3352 | 0.0034 | 0.0070 | 0.1027 | 0.0388 | 0.1835 |
| 0.89 to 1.19 | 0.4424 | 0.0062 | 0.0166 | 0.1993 | 0.0372 | 0.1832 |
| 1.19 to 1.48 | 0.4242 | 0.0062 | 0.0257 | 0.2531 | 0.0338 | 0.1055 |
| 1.48 to 1.78 | 0.3769 | 0.0075 | 0.0377 | 0.2653 | 0.0060 | 0.0604 |
| 1.78 to 2.07 | 0.3255 | 0.0078 | 0.0242 | 0.2642 | 0.0022 | 0.0270 |
| 2.07 to 2.37 | 0.2626 | 0.0055 | 0.0131 | 0.2234 | 0.0010 | 0.0196 |
| 2.37 to 2.67 | 0.1079 | 0.0009 | 0.0212 | 0.0753 | 0.0002 | 0.0104 |
| 2.67 to 2.96 | 0.0545 | 0.0002 | 0.0175 | 0.0334 | 0.0001 | 0.0034 |
| 2.96 to 3.26 | 0.0278 | 0.0000 | 0.0001 | 0.0228 | 0.0048 | 0.0001 |
| 3.26 to 3.56 | 0.0716 | 0.0008 | 0.0004 | 0.0698 | 0.0001 | 0.0004 |
| 3.56 to 3.85 | 0.0395 | 0.0000 | 0.0001 | 0.0391 | 0.0000 | 0.0003 |
| 4.44 to 4.74 | 0.0278 | 0.0001 | 0.0000 | 0.0184 | 0.0092 | 0.0001 |
| 5.33 to 5.63 | 0.0278 | 0.0223 | 0.0000 | 0.0054 | 0.0000 | 0.0001 |
| 5.93 to 6.22 | 0.0278 | 0.0001 | 0.0000 | 0.0049 | 0.0227 | 0.0000 |
| 6.82 to 7.11 | 0.0314 | 0.0271 | 0.0000 | 0.0042 | 0.0000 | 0.0000 |
| 7.11 to 7.41 | 0.0519 | 0.0450 | 0.0000 | 0.0068 | 0.0001 | 0.0001 |
| 7.41 to 7.70 | 0.0388 | 0.0341 | 0.0000 | 0.0046 | 0.0000 | 0.0001 |
| 7.70 to 8.00 | 0.0446 | 0.0394 | 0.0000 | 0.0050 | 0.0000 | 0.0001 |
| 8.00 to 8.30 | 0.0278 | 0.0246 | 0.0000 | 0.0031 | 0.0000 | 0.0000 |
| 8.30 to 8.59 | 0.0742 | 0.0670 | 0.0000 | 0.0071 | 0.0000 | 0.0001 |
| 8.59 to 8.89 | 0.0369 | 0.0334 | 0.0000 | 0.0035 | 0.0000 | 0.0000 |

#### Heat capacity and entropy

With x = hν/kT, a mode adds k·x²eˣ/(eˣ − 1)² to the heat capacity, k[x/(eˣ − 1) − ln(1 − e⁻ˣ)] to the entropy, and hν/2 + kT ln(1 − e⁻ˣ) to the free energy. These are averaged over the mesh, and given per atom. The mean square frequency is 9.73 THz², which corresponds to a Debye temperature of (h/k)·√(5⟨ν²⟩/3) = 193 K.

| T (K) | Free energy (meV) | Energy (meV) | Entropy (k) | Cv (k) | Cv (J/(g K)) |
| --- | --- | --- | --- | --- | --- |
| 0 | 14.28 | 14.28 | 0.0000 | 0.0000 | 0.0000 |
| 30 | 13.19 | 16.18 | 1.1566 | 1.6267 | 0.1005 |
| 40 | 11.97 | 17.74 | 1.6731 | 1.9534 | 0.1207 |
| 50 | 10.33 | 19.52 | 2.1331 | 2.1629 | 0.1337 |
| 75 | 4.67 | 24.54 | 3.0737 | 2.4620 | 0.1522 |
| 100 | −2.77 | 30.03 | 3.8065 | 2.6269 | 0.1624 |
| 125 | −11.63 | 35.81 | 4.4046 | 2.7297 | 0.1687 |
| 150 | −21.68 | 41.77 | 4.9087 | 2.7972 | 0.1729 |
| 200 | −44.66 | 54.01 | 5.7254 | 2.8757 | 0.1778 |
| 250 | −70.78 | 66.50 | 6.3720 | 2.9169 | 0.1803 |
| 300 | −99.41 | 79.12 | 6.9061 | 2.9408 | 0.1818 |
| 350 | −130.17 | 91.83 | 7.3606 | 2.9557 | 0.1827 |
| 400 | −162.76 | 104.59 | 7.7560 | 2.9657 | 0.1833 |
| 450 | −196.94 | 117.38 | 8.1058 | 2.9726 | 0.1837 |
| 500 | −232.56 | 130.20 | 8.4192 | 2.9776 | 0.1841 |
| 600 | −307.52 | 155.89 | 8.9627 | 2.9842 | 0.1845 |
| 700 | −386.79 | 181.62 | 9.4231 | 2.9883 | 0.1847 |
| 800 | −469.75 | 207.39 | 9.8223 | 2.9909 | 0.1849 |
| 900 | −555.94 | 233.17 | 10.1747 | 2.9927 | 0.1850 |
| 1000 | −645.00 | 258.96 | 10.4901 | 2.9940 | 0.1851 |

#### Stiffness

The cell was strained by ±0.6% in each of the six Voigt directions, with shears as engineering strains, and its atoms were relaxed each time. x, y and z are the Cartesian axes in which the conventional cell's unit vectors are a = (1.000, 0.000, 0.000), b = (0.232, 0.973, 0.000), c = (0.005, 0.000, 1.000). Stresses are in GPa, and positive in tension.

| Strain | xx | yy | zz | yz | xz | xy | Energy (meV/atom) | Largest shift (Å) |
| --- | --- | --- | --- | --- | --- | --- | --- | --- |
| +xx | 0.162 | 0.041 | 0.053 | 0.001 | −0.006 | 0.002 | 0.118 | 0.030 |
| −xx | −0.175 | −0.046 | −0.057 | −0.001 | 0.006 | 0.000 | 0.123 | 0.029 |
| +yy | 0.043 | 0.150 | 0.049 | −0.005 | −0.001 | 0.014 | 0.109 | 0.018 |
| −yy | −0.046 | −0.162 | −0.052 | 0.005 | 0.001 | −0.015 | 0.115 | 0.019 |
| +zz | 0.053 | 0.048 | 0.129 | −0.002 | −0.004 | 0.013 | 0.095 | 0.021 |
| −zz | −0.056 | −0.052 | −0.137 | 0.002 | 0.004 | −0.013 | 0.097 | 0.024 |
| +yz | 0.001 | −0.006 | −0.003 | 0.045 | 0.008 | −0.001 | 0.034 | 0.009 |
| −yz | −0.002 | 0.004 | 0.001 | −0.045 | −0.008 | 0.001 | 0.032 | 0.010 |
| +xz | −0.007 | −0.002 | −0.005 | 0.008 | 0.053 | 0.001 | 0.037 | 0.010 |
| −xz | 0.005 | 0.000 | 0.003 | −0.008 | −0.052 | −0.001 | 0.039 | 0.016 |
| +xy | 0.001 | 0.014 | 0.013 | −0.001 | 0.001 | 0.029 | 0.021 | 0.013 |
| −xy | −0.001 | −0.015 | −0.013 | 0.001 | −0.001 | −0.028 | 0.020 | 0.014 |

Each column of the stiffness is the difference between two such stresses over 0.012. So C₁₁ = (0.162 − (−0.175))/0.012 = 28.0 GPa. Making the matrix symmetric and giving it the relaxed structure's symmetry changes no entry by more than 0.1 GPa.

| C (GPa) | xx | yy | zz | yz | xz | xy |
| --- | --- | --- | --- | --- | --- | --- |
| xx | 28.0 | 7.3 | 9.1 | 0.2 | −1.0 | 0.2 |
| yy | 7.3 | 26.0 | 8.3 | −0.8 | −0.1 | 2.4 |
| zz | 9.1 | 8.3 | 22.2 | −0.3 | −0.6 | 2.2 |
| yz | 0.2 | −0.8 | −0.3 | 7.4 | 1.4 | −0.2 |
| xz | −1.0 | −0.1 | −0.6 | 1.4 | 8.7 | 0.2 |
| xy | 0.2 | 2.4 | 2.2 | −0.2 | 0.2 | 4.7 |

Its least eigenvalue is 4.3 GPa, so it resists every strain. Its inverse is the compliance S, and one over the sum of S's upper left nine entries is the static bulk modulus under even pressure, 13.2 GPa.

#### Grüneisen parameters

The force constants were calculated again in each of the twelve strained cells. A mode with eigenvector e and angular frequency ω then has γᵢ = −⟨e|∂D/∂εᵢ|e⟩/(2ω²) = −∂ln ω/∂εᵢ, where D is the dynamical matrix, and its volume parameter is the mean of γ along x, y and z. The optical modes at Γ are these. Modes within 0.005 THz share their mean. No separate long-range electric term is added to the phonons, so the splitting of longitudinal from transverse optical modes is missing at Γ and rough near it.

| Mode | THz | Mostly | γ xx | γ yy | γ zz | γ volume |
| --- | --- | --- | --- | --- | --- | --- |
| 4 | 0.49 | I 51% | 5.03 | 9.25 | 3.06 | 5.78 |
| 5 | 0.51 | Tl 50% | −4.13 | 0.21 | −5.32 | −3.08 |
| 6 | 0.60 | Tl 71% | 1.90 | 2.38 | 1.28 | 1.85 |
| 7 | 0.61 | Tl 74% | 1.11 | 3.30 | 1.13 | 1.85 |
| 8 | 0.66 | Tl 52% | 3.25 | 3.16 | 2.65 | 3.02 |
| 9 | 0.69 | Tl 52% | 3.05 | 2.44 | 2.97 | 2.82 |
| 10 | 0.71 | Tl 47% | 4.92 | 4.07 | 3.95 | 4.31 |
| 11 | 0.74 | Tl 62% | 4.19 | 3.04 | 4.20 | 3.81 |
| 12 | 0.76 | Tl 66% | 2.32 | 1.61 | 2.64 | 2.19 |
| 13 | 0.79 | Tl 71% | 2.48 | 2.52 | 1.96 | 2.32 |
| 14 | 0.79 | Tl 53% | 2.48 | 2.52 | 1.96 | 2.32 |
| 15 | 0.82 | Tl 53% | 3.17 | 3.76 | 2.31 | 3.08 |
| 16 | 0.85 | Tl 54% | 2.18 | 1.39 | 2.13 | 1.90 |
| 17 | 0.86 | Tl 46% | 3.64 | 1.21 | 2.26 | 2.37 |
| 18 | 0.88 | Tl 52% | 2.65 | 2.46 | 3.38 | 2.83 |
| 19 | 0.89 | Tl 49% | 1.82 | 1.83 | 0.85 | 1.50 |
| 20 | 0.91 | Tl 65% | 2.10 | 2.07 | 1.59 | 1.92 |
| 21 | 0.93 | Tl 67% | 2.64 | 2.80 | 2.26 | 2.57 |
| 22 | 0.95 | Tl 54% | 2.54 | 2.76 | 1.26 | 2.19 |
| 23 | 0.97 | Tl 49% | 3.40 | 2.48 | 2.44 | 2.77 |
| 24 | 0.99 | I 44% | 2.62 | 1.90 | 1.13 | 1.88 |
| 25 | 1.01 | Tl 56% | 1.72 | 1.55 | 1.44 | 1.57 |
| 26 | 1.04 | I 51% | 3.20 | 1.86 | 3.05 | 2.70 |
| 27 | 1.05 | I 53% | 3.45 | 2.18 | 3.42 | 3.02 |
| 28 | 1.10 | I 57% | 3.07 | 2.88 | 2.30 | 2.75 |
| 29 | 1.11 | I 58% | 2.70 | 2.37 | 3.10 | 2.72 |
| 30 | 1.13 | I 38% | 1.61 | 2.30 | 2.20 | 2.04 |
| 31 | 1.14 | I 62% | 2.96 | 1.32 | 2.13 | 2.14 |
| 32 | 1.15 | I 53% | 2.00 | 3.20 | 2.33 | 2.51 |
| 33 | 1.19 | I 62% | 3.38 | 3.29 | 2.98 | 3.22 |
| 34 | 1.20 | I 58% | 2.42 | 3.07 | 2.60 | 2.70 |
| 35 | 1.22 | Tl 44% | 2.40 | 2.24 | 2.25 | 2.30 |
| 36 | 1.23 | I 56% | 1.23 | 2.88 | 2.07 | 2.06 |
| 37 | 1.24 | I 50% | 2.01 | 2.23 | 2.90 | 2.38 |
| 38 | 1.24 | I 66% | 2.27 | 1.90 | 3.28 | 2.49 |
| 39 | 1.27 | I 62% | 3.57 | 2.76 | 3.07 | 3.14 |
| 40 | 1.31 | I 51% | 1.77 | 1.91 | 1.94 | 1.87 |
| 41 | 1.32 | I 49% | 1.77 | 1.91 | 1.94 | 1.87 |
| 42 | 1.35 | I 48% | 2.97 | 1.34 | 1.80 | 2.03 |
| 43 | 1.36 | I 63% | 1.66 | 1.84 | 1.91 | 1.80 |
| 44 | 1.38 | I 61% | 1.76 | 2.39 | 2.11 | 2.09 |
| 45 | 1.39 | I 60% | 1.89 | 2.33 | 2.74 | 2.32 |
| 46 | 1.43 | I 69% | 1.96 | 1.85 | 3.07 | 2.29 |
| 47 | 1.44 | I 61% | 2.11 | 2.45 | 2.58 | 2.38 |
| 48 | 1.47 | I 77% | 1.05 | 1.51 | 1.93 | 1.49 |
| 49 | 1.47 | I 68% | 1.73 | 1.71 | 1.85 | 1.76 |
| 50 | 1.49 | I 68% | 3.25 | 2.43 | 1.71 | 2.46 |
| 51 | 1.51 | I 74% | 2.17 | 1.68 | 3.09 | 2.31 |
| 52 | 1.54 | I 77% | 2.12 | 1.72 | 1.50 | 1.78 |
| 53 | 1.56 | I 66% | 1.47 | 1.58 | 1.39 | 1.48 |
| 54 | 1.58 | I 61% | 1.41 | 1.89 | 2.36 | 1.89 |
| 55 | 1.59 | I 56% | 2.30 | 2.18 | 2.17 | 2.22 |
| 56 | 1.60 | I 73% | 1.40 | 1.71 | 2.20 | 1.77 |
| 57 | 1.62 | I 72% | 1.27 | 1.46 | 2.17 | 1.64 |
| 58 | 1.64 | I 77% | 1.80 | 2.13 | 1.87 | 1.93 |
| 59 | 1.69 | I 79% | 2.60 | 1.74 | 1.90 | 2.08 |
| 60 | 1.73 | I 55% | 1.69 | 1.97 | 1.30 | 1.65 |
| 61 | 1.75 | I 83% | 1.62 | 1.46 | 1.71 | 1.60 |
| 62 | 1.77 | I 74% | 1.28 | 1.81 | 0.67 | 1.25 |
| 63 | 1.78 | I 83% | 1.51 | 1.26 | 2.03 | 1.60 |
| 64 | 1.80 | I 56% | 1.07 | 1.36 | 1.86 | 1.43 |
| 65 | 1.80 | I 77% | 1.07 | 1.36 | 1.86 | 1.43 |
| 66 | 1.86 | I 71% | 1.76 | 1.10 | 2.41 | 1.76 |
| 67 | 1.89 | I 79% | 1.70 | 1.96 | 1.41 | 1.69 |
| 68 | 1.92 | I 73% | 1.58 | 1.57 | 1.60 | 1.59 |
| 69 | 1.95 | I 85% | 2.60 | 1.88 | 1.40 | 1.96 |
| 70 | 1.97 | I 88% | 1.40 | 1.33 | 1.25 | 1.33 |
| 71 | 2.01 | I 88% | 1.29 | 1.40 | 1.89 | 1.52 |
| 72 | 2.04 | I 87% | 1.88 | 1.50 | 1.14 | 1.51 |
| 73 | 2.05 | I 85% | 1.91 | 1.18 | 1.41 | 1.50 |
| 74 | 2.08 | I 87% | 1.51 | 0.95 | 1.64 | 1.37 |
| 75 | 2.10 | I 88% | 1.15 | 1.86 | 2.17 | 1.72 |
| 76 | 2.11 | I 86% | 1.66 | 1.00 | 1.50 | 1.39 |
| 77 | 2.13 | I 78% | 1.42 | 2.05 | 1.33 | 1.60 |
| 78 | 2.16 | I 89% | 1.29 | 0.99 | 1.14 | 1.14 |
| 79 | 2.18 | I 90% | 1.06 | 1.11 | 2.14 | 1.44 |
| 80 | 2.21 | I 93% | 1.23 | 1.42 | 1.40 | 1.35 |
| 81 | 2.23 | I 91% | 1.28 | 1.42 | 1.19 | 1.30 |
| 82 | 2.25 | I 95% | 0.81 | 2.35 | 1.11 | 1.43 |
| 83 | 2.30 | I 84% | 1.49 | 1.56 | 1.16 | 1.40 |
| 84 | 2.40 | I 59% | 2.17 | 1.56 | 2.28 | 2.00 |
| 85 | 2.49 | I 68% | 1.27 | 0.55 | 1.99 | 1.27 |
| 86 | 2.55 | I 91% | 0.24 | 0.26 | 2.30 | 0.94 |
| 87 | 2.57 | I 60% | 2.08 | 1.38 | 1.54 | 1.67 |
| 88 | 2.67 | I 82% | 0.41 | 0.64 | 2.22 | 1.09 |
| 89 | 2.71 | Rb 67% | 0.98 | 3.72 | 1.74 | 2.15 |
| 90 | 3.12 | I 82% | 0.85 | 0.42 | −0.01 | 0.42 |
| 91 | 3.32 | I 96% | 0.60 | 0.56 | 0.70 | 0.62 |
| 92 | 3.50 | I 99% | 0.81 | 0.65 | 0.32 | 0.59 |
| 93 | 3.54 | I 99% | 0.54 | 0.56 | 0.34 | 0.48 |
| 94 | 3.58 | I 99% | 0.85 | 0.68 | 0.45 | 0.66 |
| 95 | 4.45 | I 66% | 0.65 | 0.05 | −0.46 | 0.08 |
| 96 | 5.53 | Mg 80% | 0.24 | 0.19 | −1.00 | −0.19 |
| 97 | 6.04 | Hg 82% | 0.43 | −0.04 | −0.28 | 0.04 |
| 98 | 7.05 | Mg 87% | 0.77 | 0.56 | −0.01 | 0.44 |
| 99 | 7.11 | Mg 86% | 0.57 | 0.51 | 0.05 | 0.38 |
| 100 | 7.24 | Mg 87% | 0.63 | 0.42 | 0.13 | 0.39 |
| 101 | 7.57 | Mg 88% | 0.63 | 0.56 | 0.29 | 0.50 |
| 102 | 7.68 | Mg 88% | 0.66 | 0.49 | 0.32 | 0.49 |
| 103 | 7.80 | Mg 89% | 0.87 | 0.43 | 0.27 | 0.52 |
| 104 | 8.09 | Mg 89% | 0.86 | 0.50 | 0.51 | 0.62 |
| 105 | 8.31 | Mg 90% | 0.48 | 0.51 | 0.31 | 0.43 |
| 106 | 8.41 | Mg 91% | 0.34 | 0.31 | 0.39 | 0.34 |
| 107 | 8.46 | Mg 90% | 0.48 | 0.39 | 0.31 | 0.39 |
| 108 | 8.74 | Mg 91% | 0.30 | 0.68 | 0.50 | 0.49 |

Over the whole mesh, with the branches numbered by frequency at each wave vector:

| Branch | Range (THz) | Mean γ | Its standard deviation | Heat capacity at 300 K (k) | Mostly |
| --- | --- | --- | --- | --- | --- |
| 1 | 0.08 to 0.49 | 3.30 | 2.95 | 0.989 | Tl 45% |
| 2 | 0.10 to 0.54 | 2.93 | 1.79 | 0.994 | Tl 50% |
| 3 | 0.16 to 0.57 | 2.70 | 1.52 | 1.000 | Tl 53% |
| 4 | 0.44 to 0.61 | 2.31 | 1.61 | 0.999 | Tl 52% |
| 5 | 0.51 to 0.63 | 1.49 | 1.80 | 0.999 | Tl 51% |
| 6 | 0.54 to 0.67 | 1.89 | 1.43 | 0.999 | Tl 52% |
| 7 | 0.60 to 0.69 | 2.30 | 1.11 | 0.999 | Tl 51% |
| 8 | 0.63 to 0.71 | 3.17 | 1.07 | 0.999 | Tl 49% |
| 9 | 0.68 to 0.75 | 3.47 | 0.86 | 0.999 | Tl 46% |
| 10 | 0.70 to 0.77 | 3.42 | 0.90 | 0.999 | Tl 47% |
| 11 | 0.73 to 0.79 | 2.95 | 0.68 | 0.999 | Tl 53% |
| 12 | 0.75 to 0.81 | 2.92 | 0.59 | 0.999 | Tl 56% |
| 13 | 0.77 to 0.83 | 2.52 | 0.37 | 0.999 | Tl 62% |
| 14 | 0.79 to 0.84 | 2.50 | 0.34 | 0.999 | Tl 62% |
| 15 | 0.81 to 0.87 | 2.44 | 0.31 | 0.998 | Tl 60% |
| 16 | 0.83 to 0.89 | 2.37 | 0.30 | 0.998 | Tl 61% |
| 17 | 0.85 to 0.90 | 2.36 | 0.31 | 0.998 | Tl 60% |
| 18 | 0.87 to 0.91 | 2.29 | 0.29 | 0.998 | Tl 60% |
| 19 | 0.89 to 0.93 | 2.25 | 0.28 | 0.998 | Tl 60% |
| 20 | 0.91 to 0.95 | 2.29 | 0.30 | 0.998 | Tl 58% |
| 21 | 0.93 to 0.96 | 2.37 | 0.33 | 0.998 | Tl 55% |
| 22 | 0.94 to 0.98 | 2.36 | 0.32 | 0.998 | Tl 51% |
| 23 | 0.96 to 1.01 | 2.43 | 0.26 | 0.998 | Tl 50% |
| 24 | 0.98 to 1.03 | 2.40 | 0.30 | 0.998 | Tl 46% |
| 25 | 1.00 to 1.05 | 2.31 | 0.36 | 0.998 | Tl 44% |
| 26 | 1.02 to 1.07 | 2.31 | 0.34 | 0.998 | I 47% |
| 27 | 1.04 to 1.09 | 2.52 | 0.39 | 0.998 | I 53% |
| 28 | 1.06 to 1.11 | 2.52 | 0.35 | 0.997 | I 54% |
| 29 | 1.09 to 1.13 | 2.51 | 0.37 | 0.997 | I 55% |
| 30 | 1.11 to 1.14 | 2.57 | 0.34 | 0.997 | I 56% |
| 31 | 1.13 to 1.16 | 2.54 | 0.38 | 0.997 | I 56% |
| 32 | 1.14 to 1.18 | 2.47 | 0.34 | 0.997 | I 55% |
| 33 | 1.15 to 1.19 | 2.37 | 0.39 | 0.997 | I 53% |
| 34 | 1.18 to 1.21 | 2.46 | 0.31 | 0.997 | I 54% |
| 35 | 1.19 to 1.22 | 2.36 | 0.33 | 0.997 | I 54% |
| 36 | 1.21 to 1.24 | 2.30 | 0.27 | 0.997 | I 53% |
| 37 | 1.23 to 1.26 | 2.32 | 0.28 | 0.997 | I 55% |
| 38 | 1.24 to 1.27 | 2.23 | 0.22 | 0.997 | I 55% |
| 39 | 1.26 to 1.29 | 2.19 | 0.27 | 0.997 | I 56% |
| 40 | 1.27 to 1.31 | 2.14 | 0.22 | 0.996 | I 57% |
| 41 | 1.30 to 1.33 | 2.09 | 0.22 | 0.996 | I 59% |
| 42 | 1.31 to 1.35 | 2.12 | 0.23 | 0.996 | I 61% |
| 43 | 1.33 to 1.37 | 2.00 | 0.19 | 0.996 | I 60% |
| 44 | 1.36 to 1.39 | 2.07 | 0.20 | 0.996 | I 62% |
| 45 | 1.37 to 1.42 | 2.01 | 0.18 | 0.996 | I 64% |
| 46 | 1.39 to 1.45 | 2.00 | 0.17 | 0.996 | I 65% |
| 47 | 1.41 to 1.46 | 1.98 | 0.19 | 0.996 | I 66% |
| 48 | 1.44 to 1.49 | 2.02 | 0.17 | 0.995 | I 68% |
| 49 | 1.46 to 1.51 | 1.93 | 0.19 | 0.995 | I 69% |
| 50 | 1.49 to 1.53 | 1.88 | 0.17 | 0.995 | I 70% |
| 51 | 1.50 to 1.55 | 1.84 | 0.18 | 0.995 | I 70% |
| 52 | 1.52 to 1.57 | 1.78 | 0.18 | 0.995 | I 69% |
| 53 | 1.55 to 1.58 | 1.80 | 0.18 | 0.995 | I 69% |
| 54 | 1.56 to 1.61 | 1.85 | 0.18 | 0.995 | I 67% |
| 55 | 1.59 to 1.63 | 1.80 | 0.18 | 0.994 | I 67% |
| 56 | 1.60 to 1.65 | 1.78 | 0.16 | 0.994 | I 70% |
| 57 | 1.61 to 1.68 | 1.75 | 0.17 | 0.994 | I 71% |
| 58 | 1.64 to 1.70 | 1.71 | 0.17 | 0.994 | I 73% |
| 59 | 1.67 to 1.72 | 1.75 | 0.13 | 0.994 | I 75% |
| 60 | 1.70 to 1.75 | 1.74 | 0.12 | 0.994 | I 72% |
| 61 | 1.72 to 1.76 | 1.72 | 0.16 | 0.994 | I 73% |
| 62 | 1.75 to 1.79 | 1.62 | 0.14 | 0.993 | I 72% |
| 63 | 1.77 to 1.81 | 1.66 | 0.13 | 0.993 | I 76% |
| 64 | 1.80 to 1.84 | 1.63 | 0.14 | 0.993 | I 77% |
| 65 | 1.81 to 1.87 | 1.61 | 0.14 | 0.993 | I 77% |
| 66 | 1.84 to 1.89 | 1.64 | 0.17 | 0.993 | I 76% |
| 67 | 1.86 to 1.92 | 1.67 | 0.17 | 0.992 | I 78% |
| 68 | 1.89 to 1.94 | 1.57 | 0.15 | 0.992 | I 82% |
| 69 | 1.91 to 1.97 | 1.55 | 0.15 | 0.992 | I 84% |
| 70 | 1.94 to 1.99 | 1.50 | 0.12 | 0.992 | I 85% |
| 71 | 1.97 to 2.02 | 1.50 | 0.15 | 0.992 | I 85% |
| 72 | 2.00 to 2.04 | 1.43 | 0.15 | 0.991 | I 85% |
| 73 | 2.02 to 2.07 | 1.49 | 0.13 | 0.991 | I 85% |
| 74 | 2.04 to 2.10 | 1.50 | 0.12 | 0.991 | I 85% |
| 75 | 2.05 to 2.14 | 1.46 | 0.13 | 0.991 | I 85% |
| 76 | 2.08 to 2.15 | 1.47 | 0.13 | 0.991 | I 86% |
| 77 | 2.11 to 2.18 | 1.48 | 0.13 | 0.990 | I 86% |
| 78 | 2.14 to 2.19 | 1.39 | 0.15 | 0.990 | I 87% |
| 79 | 2.16 to 2.21 | 1.40 | 0.12 | 0.990 | I 87% |
| 80 | 2.19 to 2.24 | 1.38 | 0.14 | 0.990 | I 88% |
| 81 | 2.21 to 2.28 | 1.48 | 0.12 | 0.989 | I 86% |
| 82 | 2.25 to 2.32 | 1.42 | 0.13 | 0.989 | I 83% |
| 83 | 2.27 to 2.35 | 1.40 | 0.11 | 0.989 | I 81% |
| 84 | 2.34 to 2.42 | 1.71 | 0.13 | 0.988 | I 70% |
| 85 | 2.44 to 2.52 | 1.12 | 0.13 | 0.987 | I 68% |
| 86 | 2.55 to 2.58 | 1.32 | 0.19 | 0.986 | I 76% |
| 87 | 2.56 to 2.61 | 1.54 | 0.23 | 0.986 | I 65% |
| 88 | 2.66 to 2.68 | 0.97 | 0.04 | 0.985 | I 86% |
| 89 | 2.71 to 2.82 | 2.18 | 0.02 | 0.984 | Rb 62% |
| 90 | 3.09 to 3.12 | 0.39 | 0.02 | 0.980 | I 82% |
| 91 | 3.31 to 3.34 | 0.64 | 0.01 | 0.977 | I 96% |
| 92 | 3.50 to 3.53 | 0.60 | 0.00 | 0.974 | I 98% |
| 93 | 3.54 to 3.57 | 0.49 | 0.01 | 0.973 | I 99% |
| 94 | 3.57 to 3.60 | 0.66 | 0.01 | 0.973 | I 99% |
| 95 | 4.46 to 4.48 | 0.08 | 0.00 | 0.958 | I 66% |
| 96 | 5.51 to 5.57 | −0.19 | 0.00 | 0.937 | Mg 80% |
| 97 | 6.03 to 6.05 | 0.04 | 0.00 | 0.926 | Hg 82% |
| 98 | 7.03 to 7.12 | 0.41 | 0.02 | 0.900 | Mg 86% |
| 99 | 7.10 to 7.19 | 0.39 | 0.03 | 0.898 | Mg 86% |
| 100 | 7.18 to 7.24 | 0.40 | 0.01 | 0.896 | Mg 87% |
| 101 | 7.56 to 7.63 | 0.51 | 0.01 | 0.886 | Mg 88% |
| 102 | 7.66 to 7.76 | 0.48 | 0.02 | 0.882 | Mg 88% |
| 103 | 7.78 to 7.83 | 0.54 | 0.02 | 0.880 | Mg 89% |
| 104 | 8.08 to 8.16 | 0.61 | 0.01 | 0.870 | Mg 89% |
| 105 | 8.31 to 8.40 | 0.42 | 0.01 | 0.864 | Mg 90% |
| 106 | 8.39 to 8.46 | 0.37 | 0.02 | 0.862 | Mg 90% |
| 107 | 8.43 to 8.67 | 0.37 | 0.01 | 0.857 | Mg 90% |
| 108 | 8.74 to 8.89 | 0.47 | 0.02 | 0.851 | Mg 90% |

#### Expansion to first order

Warming at a fixed cell builds up a thermal pressure, positive in compression, whose slope with temperature is Σ c·γᵢ/V over the modes, where c is a mode's heat capacity. Letting the cell yield turns that into α = S·Σ c·γ/V. At 300 K, Cv = 2.9408 k per atom and V = 37.995 Å³ per atom, so Cv/V = 1.0686 MPa/K.

| Direction | γ, weighted by heat capacity | Thermal pressure's slope (MPa/K) | α (10⁻⁶/K) |
| --- | --- | --- | --- |
| xx | 1.810 | 1.934 | 36.73 |
| yy | 1.794 | 1.917 | 54.91 |
| zz | 1.708 | 1.825 | 57.01 |
| yz | 0.029 | 0.031 | 8.56 |
| xz | −0.076 | −0.081 | 0.83 |
| xy | −0.214 | −0.229 | −103.21 |

The first three add up to a volume coefficient of 148.6×10⁻⁶/K, and the shears are engineering strains. The tensor's principal values are −6.7, 56.9, 98.4×10⁻⁶/K. Zero-point motion alone swells the static cell by 0.52% in volume. The heat capacity at constant pressure adds T·V·α·C·α, which is 0.2512 k per atom at 300 K.

| T (K) | γ = αBV/Cv | α along a (10⁻⁶/K) | along b | along c | α volume | Volume over the static one (%) | Cp (J/(K mol of atoms)) |
| --- | --- | --- | --- | --- | --- | --- | --- |
| 30 | 2.277 | 23.61 | 18.88 | 39.19 | 101.86 | 0.665 | 13.627 |
| 40 | 2.191 | 27.34 | 22.01 | 46.00 | 117.69 | 0.775 | 16.421 |
| 50 | 2.133 | 29.59 | 23.96 | 49.86 | 126.85 | 0.898 | 18.242 |
| 75 | 2.033 | 32.58 | 26.66 | 54.05 | 137.67 | 1.231 | 20.924 |
| 100 | 1.969 | 34.10 | 28.08 | 55.51 | 142.22 | 1.581 | 22.484 |
| 125 | 1.926 | 35.00 | 28.94 | 56.15 | 144.59 | 1.940 | 23.524 |
| 150 | 1.898 | 35.57 | 29.50 | 56.49 | 145.99 | 2.303 | 24.269 |
| 200 | 1.865 | 36.22 | 30.13 | 56.80 | 147.49 | 3.038 | 25.283 |
| 250 | 1.848 | 36.55 | 30.46 | 56.94 | 148.23 | 3.777 | 25.984 |
| 300 | 1.838 | 36.75 | 30.64 | 57.02 | 148.65 | 4.519 | 26.539 |

Under 30 K the mesh is too coarse for the few modes that count. By 350 K the strain from warming has passed 1.7% in the mean or 3% in one direction, and a theory of first order gives no value.

#### The quasi-harmonic approximation over volume

At each of these volumes the cell's shape and the atoms were relaxed in the static potential, and the phonons were calculated again. Energies are in meV per atom, the static one being measured from the static minimum.

| Change (%) | Volume (Å³/atom) | Static energy | Static pressure (GPa) | Lowest mode (THz) | Mean (THz) | Phonons' free energy at 0 K | 300 K | 600 K | 900 K | In the fit |
| --- | --- | --- | --- | --- | --- | --- | --- | --- | --- | --- |
| −3.5 | 36.665 | 2.12 | 0.536 | 0.08 | 2.393 | 14.84 | −95.05 | −298.85 | −542.96 | yes |
| −2.0 | 37.235 | 0.67 | 0.288 | 0.08 | 2.354 | 14.60 | −96.98 | −302.68 | −548.69 | yes |
| −1.0 | 37.615 | 0.16 | 0.138 | 0.08 | 2.330 | 14.46 | −98.01 | −304.73 | −551.77 | yes |
| 0.0 | 37.995 | 0.00 | 0.000 | 0.08 | 2.303 | 14.29 | −99.41 | −307.51 | −555.93 | yes |
| 1.0 | 38.375 | 0.15 | −0.127 | 0.08 | 2.281 | 14.15 | −100.46 | −309.59 | −559.05 | yes |
| 2.0 | 38.754 | 0.60 | −0.246 | 0.07 | 2.258 | 14.01 | −101.65 | −311.95 | −562.56 | yes |
| 3.5 | 39.324 | 1.76 | −0.405 | 0.07 | 2.224 | 13.80 | −103.47 | −315.56 | −567.95 | yes |
| 5.0 | 39.894 | 3.46 | −0.547 | 0.06 | 2.193 | 13.61 | −105.28 | −319.12 | −573.27 | no |
| 7.0 | 40.654 | 6.45 | −0.710 | 0.06i | 2.154 | 13.36 | −107.72 | −323.98 | −580.53 | no |
| 9.5 | 41.604 | 11.18 | −0.879 | 0.11i | 2.112 | 13.10 | −110.31 | −329.05 | −588.07 | no |

Modes that are imaginary or under 0.1 THz are left out of the sums, and take their entropy with them. So the fit uses the longest run of volumes round the static one in which a real lowest mode keeps a third of its frequency, the share that is left out changes by under 0.05%, the cell relaxed, and the results lie on smooth curves.

The static energy is fitted by a third-order Birch–Murnaghan curve, which gives the calculated pressures within 0.01 GPa, and the phonons' free energy by a parabola, which misses it at 300 K by at most 0.105 meV per atom. Their sum F is least at the equilibrium volume. There B = V·∂²F/∂V², α = (∂s/∂V)/B with s the entropy, and Cp = Cv + T·V·B·α².

| T (K) | Volume (Å³/atom) | B (GPa) | α volume (10⁻⁶/K) | The same to first order | Cp (J/(K mol of atoms)) |
| --- | --- | --- | --- | --- | --- |
| 0 | 38.1768 | 13.0 | 0.0 | 0.0 | 0.000 |
| 50 | 38.2978 | 12.7 | 109.7 | 126.8 | 18.230 |
| 75 | 38.4095 | 12.4 | 122.1 | 137.7 | 20.847 |
| 100 | 38.5305 | 12.2 | 128.8 | 142.2 | 22.355 |
| 125 | 38.6568 | 11.9 | 133.6 | 144.6 | 23.353 |
| 150 | 38.7885 | 11.7 | 137.5 | 146.0 | 24.063 |
| 200 | 39.0631 | 11.1 | 144.5 | 147.5 | 25.028 |

By 250 K the least free energy has left the volumes in the fit, and no value is given.

#### Error bars

The first-order calculation was repeated with a supercell of 108 atoms, a mesh of 6×6×4 and strains of ±1.0%. Its lowest mode is 0.08 THz. At 300 K the two runs give the following.

| Run | α along a (10⁻⁶/K) | along b | along c | α volume | γ = αBV/Cv | Static B (GPa) | Cp (J/(K mol of atoms)) | Entropy (J/(K mol of atoms)) |
| --- | --- | --- | --- | --- | --- | --- | --- | --- |
| Main | 36.75 | 30.64 | 57.02 | 148.65 | 1.84 | 13.21 | 26.54 | 57.42 |
| Repeated | 32.62 | 35.13 | 55.44 | 138.94 | 1.73 | 13.30 | 26.22 | 57.43 |

The route over volume ends at 200 K, so the two theories' difference there is carried to 300 K in proportion to the temperature.

The potential was tested against r²SCAN+rVV10 in a cell of 36 atoms of ordering F3-3, at rest and with every atom moved at random by about 0.06 Å along each axis, one way and then the opposite way. The part of the forces that changes sign is harmonic, and the part that keeps its sign is anharmonic.

| Part | DFT's rms force (eV/Å) | The potential's over DFT's, by least squares | Rms miss |
| --- | --- | --- | --- |
| Harmonic | 0.2607 | 0.97 | 4% |
| Anharmonic | 0.0418 | 0.95 | 6% |

Scaling each set of constants to match DFT gives a further row. The expansion goes as the cubic constants over the square of the harmonic ones, γ as their plain ratio, B as the harmonic ones, and the entropy as −1.5R times their logarithm.

| Value | Source | Arithmetic | Change |
| --- | --- | --- | --- |
| Volume expansion, first order (10⁻⁶/K) | supercell, mesh and strain | 138.94 − 148.65 | −9.71 |
| Volume expansion, first order (10⁻⁶/K) | the two theories | (144.46 − 147.49) × 300/200 | −4.55 |
| Volume expansion, first order (10⁻⁶/K) | the potential against DFT | 148.65 × (0.97²/0.95 − 1) | −1.42 |
| Grüneisen parameter, αBV/Cv | supercell, mesh and strain | 1.73 − 1.84 | −0.11 |
| Grüneisen parameter, αBV/Cv | the two theories | −4.55 × 0.0124, which is BV/Cv in 10⁶ K | −0.06 |
| Grüneisen parameter, αBV/Cv | the potential against DFT | 1.84 × (0.97/0.95 − 1) | 0.04 |
| Cp (J/(K mol of atoms)) | supercell, mesh and strain | 26.22 − 26.54 | −0.32 |
| Cp (J/(K mol of atoms)) | the expansion's bar | 2 × 10.82/162.10 × 2.09, which is Cp − Cv; 162.10 is the sum of the principal expansions without their signs | 0.28 |
| Vibrational entropy (J/(K mol of atoms)) | supercell, mesh and strain | 57.43 − 57.42 | 0.01 |
| Vibrational entropy (J/(K mol of atoms)) | the potential against DFT | 1.5R × ln 0.97 | −0.38 |
| Static bulk modulus (GPa) | supercell, mesh and strain | 13.30 − 13.21 | 0.09 |
| Static bulk modulus (GPa) | the potential against DFT | 13.21 × (1/0.97 − 1) | 0.41 |

A value's bar is the root of the sum of the squares of its changes, and at least one in the last place that is printed.

### The polymorph's values

| At 300 K | Value | Error bar | The bar covers | Spread among orderings |
| --- | --- | --- | --- | --- |
| Volume expansion, first order (10⁻⁶/K) | 148.2 | ±38.1 | supercell, mesh and strain; the two theories; the potential against DFT | 0.1 |
| Grüneisen parameter, αBV/Cv | 1.98 | ±0.51 | supercell, mesh and strain; the two theories; the potential against DFT | 0.05 |
| Cp (J/(K mol of atoms)) | 26.66 | ±1.17 | supercell, mesh and strain; the expansion's bar | 0.04 |
| Vibrational entropy (J/(K mol of atoms)) | 57.46 | ±0.38 | supercell, mesh and strain; the potential against DFT | 0.01 |
| Static bulk modulus (GPa) | 14.3 | ±0.4 | supercell, mesh and strain; the potential against DFT | 0.4 |
| Cp (J/(g K)) | 0.198 | ±0.009 | supercell, mesh and strain; the expansion's bar | 0.000 |
| Debye temperature of the hot limit, from the mean square frequency (K) | 193 | not calculated | nothing | 0 |

The linear expansion of ordering F3-1 at 300 K, to first order and in 10⁻⁶/K, is:

| Run | Along a | Along b | Along c | Least principal value | Middle | Greatest |
| --- | --- | --- | --- | --- | --- | --- |
| Main | 39.2 | 30.7 | 60.1 | 3.2 | 59.3 | 85.7 |
| Repeated with other settings | 35.3 | 33.3 | 55.3 | 4.9 | 53.1 | 83.1 |

As a test, six supercells were drawn from the harmonic phonons' own distribution of displacements, with zero-point motion. This is the rms force that the harmonic constants miss in them, as a share of the whole, at the first of 100, 300 and 600 K where it passes 40%. A large share need not shift an element's mean frequency much.

| T (K) | All atoms of ordering F3-1 | Mg | Rb | I | Hg | Tl |
| --- | --- | --- | --- | --- | --- | --- |
| 300 | 38% | 31% | 59% | 37% | 39% | 42% |
| 600 | 60% | 41% | 69% | 59% | 48% | 70% |

| T (K) | All atoms of ordering F3-3 | Mg | Rb | I | Hg | Tl |
| --- | --- | --- | --- | --- | --- | --- |
| 300 | 40% | 33% | 57% | 39% | 41% | 50% |

Each error bar is the weighted mean of the orderings' own. No bar covers anharmonicity beyond the quasi-harmonic level or the functional's error. The test against DFT enters only as overall ratios of the forces in a fixed cell, and strains nothing, so the potential's error can be far over these bars, most of all in the bulk modulus. In ordering F3-1 60% of the rms force at 600 K isn't harmonic, so its values at that temperature and above are rough. For Rb in ordering F3-1 59% of the rms force isn't harmonic at 300 K, so that element's motion is rough from there. In ordering F3-3 40% of the rms force at 300 K isn't harmonic, so its values at that temperature and above are rough. No separate long-range electric term is added to the phonons, so the splitting of longitudinal from transverse optical modes is missing at Γ and rough near it. Values above room temperature assume that the phase survives.

## Thermal conductivity of the lattice of polymorph F3

The phonons here are calculated in the learned interatomic potential that was used for the structure search.

Phonons carry heat in two ways. Each mode travels as a particle until it is scattered, which gives κ = Σ c·v·v·τ/V from its heat capacity c, group velocity v and lifetime τ. Where branches lie closer together than their widths, heat also passes between them like a wave. That second part, the coherence, comes from the terms of the Green–Kubo formula that join two different branches at one wave vector, each weighted by a Lorentzian of their difference in frequency with the sum of their widths. It is negligible in simple crystals, but its share grows with temperature, and it can dominate in large or soft cells. Both need the modes' widths, and so the cubic part of the energy.

Polymorph F3 is an ensemble of orderings. The values are for ordering F3-1 (P1, 36 atoms) and ordering F3-3 (P1, 36 atoms), which stand for 90% and 10% of its weight at 300 K, each for itself and for any uncalculated orderings that are assigned to it. Its values are their averages with those weights, scaled to add up to one, at every temperature, and a spread is their weighted standard deviation. Each is a periodic ordering, so disorder within a crystal isn't included.

### Ordering F3-1

The structure (36 atoms in the primitive cell) is at rest in the potential, and its harmonic constants come from a supercell of 144 atoms.

#### How anharmonic it is

Six supercells were drawn at each temperature from the harmonic phonons' own distribution of displacements, with zero-point motion and without modes under 0.3 THz. The measure is the rms of the force that the harmonic constants miss, over the rms of the whole force. Perturbation theory is taken here to be rough where that passes 0.4.

| T (K) | All atoms | Mg | Rb | I | Hg | Tl |
| --- | --- | --- | --- | --- | --- | --- |
| 100 | 0.229 | 0.207 | 0.278 | 0.239 | 0.167 | 0.309 |
| 300 | 0.377 | 0.307 | 0.590 | 0.369 | 0.387 | 0.422 |
| 600 | 0.597 | 0.410 | 0.686 | 0.593 | 0.481 | 0.703 |

#### Third-order force constants

Each atom of the primitive cell was moved by ±0.03 Å along each axis, together with each atom within 6.73 Å of it, in a supercell of 108 atoms. That took 41,904 supercells. From the force F on a third atom, Φ = −[F(+,+) − F(+,−) − F(−,+) + F(−,−)]/(4h²), where h is the step. The constants were kept for the 18,558 ordered sets of three atoms, the first in the primitive cell, that all lie within that range of one another. They should not depend on the order of the three, and averaging over the orders changed them by 2.82%. They should also sum to zero over any one atom, since moving the whole crystal costs nothing. The cut-off breaks that rule slightly, and restoring it changed them by 1.71%.

#### Widths

A mode decays into two others, or merges with one, at a rate given by the golden rule, and its width is that rate over 2π. The sum runs over a mesh of 180 wave vectors, of which 92 are distinct, with tetrahedra for the conservation of energy. Natural isotopes add a width that doesn't depend on temperature. Widths here are full widths in THz, and a lifetime is τ = 1/(2π × width). These are the optical modes at Γ. The rule fails for a mode that is wider than its frequency, and overstates the isotopes' width in a flat branch. No separate long-range electric term is added to the phonons, so the splitting of longitudinal from transverse optical modes is missing at Γ and rough near it.

| Mode | THz | Width at 100 K | 300 K | 600 K | From isotopes | Lifetime at 300 K (ps) |
| --- | --- | --- | --- | --- | --- | --- |
| 4 | 0.52 | 0.0288 | 0.0884 | 0.1773 | 0.0000 | 1.80 |
| 5 | 0.57 | 0.0485 | 0.1483 | 0.2972 | 0.0000 | 1.07 |
| 6 | 0.63 | 0.0398 | 0.1226 | 0.2457 | 0.0000 | 1.30 |
| 7 | 0.65 | 0.0364 | 0.1118 | 0.2242 | 0.0000 | 1.42 |
| 8 | 0.68 | 0.0440 | 0.1348 | 0.2702 | 0.0000 | 1.18 |
| 9 | 0.71 | 0.0289 | 0.0892 | 0.1790 | 0.0000 | 1.78 |
| 10 | 0.73 | 0.0311 | 0.0957 | 0.1918 | 0.0000 | 1.66 |
| 11 | 0.78 | 0.0380 | 0.1168 | 0.2342 | 0.0000 | 1.36 |
| 12 | 0.80 | 0.0246 | 0.0756 | 0.1516 | 0.0000 | 2.10 |
| 13 | 0.82 | 0.0410 | 0.1259 | 0.2524 | 0.0000 | 1.26 |
| 14 | 0.82 | 0.0358 | 0.1103 | 0.2212 | 0.0000 | 1.44 |
| 15 | 0.83 | 0.0309 | 0.0948 | 0.1900 | 0.0000 | 1.68 |
| 16 | 0.85 | 0.0394 | 0.1209 | 0.2423 | 0.0000 | 1.32 |
| 17 | 0.86 | 0.0299 | 0.0923 | 0.1850 | 0.0000 | 1.72 |
| 18 | 0.86 | 0.0268 | 0.0826 | 0.1656 | 0.0000 | 1.93 |
| 19 | 0.90 | 0.0283 | 0.0873 | 0.1751 | 0.0001 | 1.82 |
| 20 | 0.91 | 0.0608 | 0.1852 | 0.3710 | 0.0001 | 0.859 |
| 21 | 0.94 | 0.0352 | 0.1080 | 0.2166 | 0.0000 | 1.47 |
| 22 | 0.95 | 0.0383 | 0.1179 | 0.2365 | 0.0000 | 1.35 |
| 23 | 0.98 | 0.0600 | 0.1836 | 0.3680 | 0.0001 | 0.867 |
| 24 | 0.99 | 0.0498 | 0.1523 | 0.3053 | 0.0000 | 1.04 |
| 25 | 1.02 | 0.0666 | 0.2028 | 0.4061 | 0.0000 | 0.785 |
| 26 | 1.04 | 0.0342 | 0.1051 | 0.2106 | 0.0000 | 1.51 |
| 27 | 1.04 | 0.0422 | 0.1297 | 0.2600 | 0.0000 | 1.23 |
| 28 | 1.09 | 0.0486 | 0.1486 | 0.2977 | 0.0000 | 1.07 |
| 29 | 1.11 | 0.0390 | 0.1193 | 0.2390 | 0.0001 | 1.33 |
| 30 | 1.12 | 0.0454 | 0.1390 | 0.2786 | 0.0000 | 1.14 |
| 31 | 1.14 | 0.0516 | 0.1573 | 0.3150 | 0.0001 | 1.01 |
| 32 | 1.15 | 0.0435 | 0.1328 | 0.2661 | 0.0000 | 1.20 |
| 33 | 1.17 | 0.0424 | 0.1296 | 0.2597 | 0.0000 | 1.23 |
| 34 | 1.20 | 0.0495 | 0.1504 | 0.3012 | 0.0000 | 1.06 |
| 35 | 1.22 | 0.0375 | 0.1147 | 0.2299 | 0.0000 | 1.39 |
| 36 | 1.23 | 0.0436 | 0.1324 | 0.2650 | 0.0001 | 1.20 |
| 37 | 1.24 | 0.0423 | 0.1296 | 0.2599 | 0.0001 | 1.23 |
| 38 | 1.27 | 0.0426 | 0.1300 | 0.2605 | 0.0000 | 1.22 |
| 39 | 1.27 | 0.0477 | 0.1469 | 0.2948 | 0.0000 | 1.08 |
| 40 | 1.30 | 0.0591 | 0.1808 | 0.3625 | 0.0000 | 0.880 |
| 41 | 1.31 | 0.0418 | 0.1272 | 0.2549 | 0.0001 | 1.25 |
| 42 | 1.32 | 0.0471 | 0.1446 | 0.2900 | 0.0000 | 1.10 |
| 43 | 1.36 | 0.0550 | 0.1662 | 0.3327 | 0.0000 | 0.957 |
| 44 | 1.39 | 0.0508 | 0.1563 | 0.3134 | 0.0000 | 1.02 |
| 45 | 1.40 | 0.0535 | 0.1620 | 0.3244 | 0.0000 | 0.982 |
| 46 | 1.42 | 0.0383 | 0.1162 | 0.2327 | 0.0000 | 1.37 |
| 47 | 1.45 | 0.0583 | 0.1760 | 0.3523 | 0.0000 | 0.904 |
| 48 | 1.46 | 0.0587 | 0.1773 | 0.3548 | 0.0000 | 0.898 |
| 49 | 1.47 | 0.0518 | 0.1567 | 0.3136 | 0.0000 | 1.02 |
| 50 | 1.50 | 0.0556 | 0.1678 | 0.3358 | 0.0000 | 0.948 |
| 51 | 1.52 | 0.0528 | 0.1591 | 0.3183 | 0.0000 | 1.00 |
| 52 | 1.53 | 0.0663 | 0.1993 | 0.3988 | 0.0000 | 0.798 |
| 53 | 1.54 | 0.0622 | 0.1876 | 0.3754 | 0.0000 | 0.848 |
| 54 | 1.56 | 0.0627 | 0.1890 | 0.3781 | 0.0000 | 0.842 |
| 55 | 1.59 | 0.0571 | 0.1721 | 0.3444 | 0.0000 | 0.924 |
| 56 | 1.59 | 0.0640 | 0.1925 | 0.3852 | 0.0000 | 0.826 |
| 57 | 1.63 | 0.0660 | 0.1981 | 0.3963 | 0.0000 | 0.803 |
| 58 | 1.66 | 0.0546 | 0.1646 | 0.3293 | 0.0001 | 0.967 |
| 59 | 1.67 | 0.0724 | 0.2181 | 0.4364 | 0.0001 | 0.730 |
| 60 | 1.69 | 0.0791 | 0.2374 | 0.4748 | 0.0000 | 0.670 |
| 61 | 1.70 | 0.0697 | 0.2091 | 0.4182 | 0.0000 | 0.761 |
| 62 | 1.73 | 0.0738 | 0.2217 | 0.4434 | 0.0001 | 0.718 |
| 63 | 1.77 | 0.0694 | 0.2076 | 0.4150 | 0.0001 | 0.766 |
| 64 | 1.79 | 0.0674 | 0.2016 | 0.4030 | 0.0000 | 0.789 |
| 65 | 1.81 | 0.0736 | 0.2197 | 0.4393 | 0.0000 | 0.724 |
| 66 | 1.82 | 0.0731 | 0.2180 | 0.4358 | 0.0004 | 0.729 |
| 67 | 1.86 | 0.0688 | 0.2049 | 0.4096 | 0.0005 | 0.775 |
| 68 | 1.89 | 0.0710 | 0.2114 | 0.4225 | 0.0003 | 0.752 |
| 69 | 1.91 | 0.0790 | 0.2349 | 0.4695 | 0.0000 | 0.677 |
| 70 | 1.93 | 0.0561 | 0.1666 | 0.3330 | 0.0001 | 0.955 |
| 71 | 1.96 | 0.0810 | 0.2409 | 0.4815 | 0.0000 | 0.660 |
| 72 | 1.97 | 0.0615 | 0.1831 | 0.3659 | 0.0001 | 0.869 |
| 73 | 1.99 | 0.0790 | 0.2351 | 0.4699 | 0.0002 | 0.676 |
| 74 | 2.00 | 0.0669 | 0.1989 | 0.3974 | 0.0001 | 0.800 |
| 75 | 2.04 | 0.0716 | 0.2122 | 0.4240 | 0.0001 | 0.750 |
| 76 | 2.08 | 0.0662 | 0.1961 | 0.3918 | 0.0000 | 0.811 |
| 77 | 2.09 | 0.0772 | 0.2284 | 0.4562 | 0.0000 | 0.697 |
| 78 | 2.13 | 0.0755 | 0.2235 | 0.4465 | 0.0000 | 0.712 |
| 79 | 2.16 | 0.0838 | 0.2477 | 0.4947 | 0.0000 | 0.643 |
| 80 | 2.17 | 0.0739 | 0.2185 | 0.4364 | 0.0000 | 0.728 |
| 81 | 2.19 | 0.0669 | 0.1979 | 0.3954 | 0.0001 | 0.804 |
| 82 | 2.22 | 0.0983 | 0.2904 | 0.5800 | 0.0000 | 0.548 |
| 83 | 2.24 | 0.0809 | 0.2386 | 0.4765 | 0.0000 | 0.667 |
| 84 | 2.27 | 0.0838 | 0.2468 | 0.4928 | 0.0000 | 0.645 |
| 85 | 2.32 | 0.0978 | 0.2879 | 0.5747 | 0.0000 | 0.553 |
| 86 | 2.40 | 0.0987 | 0.2904 | 0.5799 | 0.0000 | 0.548 |
| 87 | 2.58 | 0.0944 | 0.2770 | 0.5528 | 0.0003 | 0.574 |
| 88 | 2.58 | 0.0921 | 0.2700 | 0.5389 | 0.0003 | 0.589 |
| 89 | 2.67 | 0.1000 | 0.2927 | 0.5840 | 0.0001 | 0.544 |
| 90 | 3.14 | 0.0492 | 0.1441 | 0.2875 | 0.0000 | 1.10 |
| 91 | 3.35 | 0.0449 | 0.1290 | 0.2570 | 0.0003 | 1.23 |
| 92 | 3.48 | 0.0316 | 0.0904 | 0.1801 | 0.0000 | 1.76 |
| 93 | 3.57 | 0.0354 | 0.1019 | 0.2031 | 0.0000 | 1.56 |
| 94 | 3.61 | 0.0345 | 0.0987 | 0.1966 | 0.0000 | 1.61 |
| 95 | 4.49 | 0.0204 | 0.0597 | 0.1192 | 0.0000 | 2.66 |
| 96 | 5.79 | 0.0189 | 0.0596 | 0.1200 | the rule fails | none |
| 97 | 6.07 | 0.0200 | 0.0543 | 0.1075 | 0.0914 | 1.09 |
| 98 | 7.06 | 0.0621 | 0.2093 | 0.4242 | 0.2133 | 0.377 |
| 99 | 7.09 | 0.0720 | 0.2390 | 0.4836 | 0.3647 | 0.264 |
| 100 | 7.24 | 0.0668 | 0.2226 | 0.4506 | the rule fails | none |
| 101 | 7.57 | 0.0619 | 0.2008 | 0.4053 | 0.3215 | 0.305 |
| 102 | 7.71 | 0.0692 | 0.2109 | 0.4226 | 0.3601 | 0.279 |
| 103 | 7.83 | 0.0564 | 0.1693 | 0.3387 | the rule fails | none |
| 104 | 8.13 | 0.0558 | 0.1775 | 0.3575 | 0.6087 | 0.202 |
| 105 | 8.36 | 0.1111 | 0.3004 | 0.5938 | 0.0000 | 0.530 |
| 106 | 8.44 | 0.1737 | 0.4660 | 0.9200 | 0.3840 | 0.187 |
| 107 | 8.48 | 0.1144 | 0.3106 | 0.6142 | 0.2608 | 0.279 |
| 108 | 8.82 | 0.0782 | 0.2172 | 0.4306 | 0.4167 | 0.251 |

Over the whole mesh at 300 K, with the branches numbered by frequency and the means weighted by heat capacity:

| Branch | Mean THz | Heat capacity (kJ/(m³ K)) | Mean speed (km/s) | Mean width (THz) | Particle conductivity (mW/(m K)) |
| --- | --- | --- | --- | --- | --- |
| 1 | 0.35 | 9.8 | 0.743 | 0.0773 | 9.8 |
| 2 | 0.42 | 10.1 | 0.732 | 0.0681 | 9.6 |
| 3 | 0.49 | 10.1 | 0.568 | 0.0863 | 6.7 |
| 4 | 0.54 | 10.1 | 0.331 | 0.0995 | 1.0 |
| 5 | 0.59 | 10.1 | 0.244 | 0.1088 | 0.5 |
| 6 | 0.62 | 10.1 | 0.234 | 0.1068 | 0.4 |
| 7 | 0.66 | 10.1 | 0.226 | 0.1120 | 0.5 |
| 8 | 0.69 | 10.1 | 0.227 | 0.1045 | 0.4 |
| 9 | 0.72 | 10.1 | 0.187 | 0.1086 | 0.3 |
| 10 | 0.74 | 10.1 | 0.153 | 0.1061 | 0.2 |
| 11 | 0.77 | 10.1 | 0.169 | 0.1051 | 0.2 |
| 12 | 0.79 | 10.1 | 0.164 | 0.1082 | 0.2 |
| 13 | 0.81 | 10.1 | 0.137 | 0.1130 | 0.1 |
| 14 | 0.83 | 10.1 | 0.129 | 0.1149 | 0.1 |
| 15 | 0.85 | 10.1 | 0.139 | 0.1134 | 0.1 |
| 16 | 0.87 | 10.1 | 0.124 | 0.1114 | 0.1 |
| 17 | 0.88 | 10.1 | 0.117 | 0.1100 | 0.1 |
| 18 | 0.90 | 10.1 | 0.126 | 0.1081 | 0.1 |
| 19 | 0.92 | 10.1 | 0.117 | 0.1048 | 0.1 |
| 20 | 0.94 | 10.1 | 0.109 | 0.1080 | 0.1 |
| 21 | 0.95 | 10.1 | 0.115 | 0.1093 | 0.1 |
| 22 | 0.97 | 10.1 | 0.114 | 0.1107 | 0.1 |
| 23 | 0.99 | 10.1 | 0.119 | 0.1206 | 0.1 |
| 24 | 1.01 | 10.1 | 0.096 | 0.1188 | 0.1 |
| 25 | 1.02 | 10.1 | 0.113 | 0.1223 | 0.1 |
| 26 | 1.04 | 10.1 | 0.121 | 0.1228 | 0.1 |
| 27 | 1.06 | 10.1 | 0.115 | 0.1273 | 0.1 |
| 28 | 1.08 | 10.1 | 0.120 | 0.1261 | 0.1 |
| 29 | 1.10 | 10.1 | 0.118 | 0.1251 | 0.1 |
| 30 | 1.13 | 10.1 | 0.121 | 0.1313 | 0.1 |
| 31 | 1.15 | 10.1 | 0.108 | 0.1430 | 0.1 |
| 32 | 1.16 | 10.1 | 0.110 | 0.1423 | 0.1 |
| 33 | 1.18 | 10.1 | 0.102 | 0.1445 | 0.0 |
| 34 | 1.20 | 10.1 | 0.102 | 0.1462 | 0.0 |
| 35 | 1.21 | 10.1 | 0.100 | 0.1422 | 0.0 |
| 36 | 1.23 | 10.1 | 0.096 | 0.1455 | 0.0 |
| 37 | 1.25 | 10.1 | 0.098 | 0.1466 | 0.0 |
| 38 | 1.26 | 10.1 | 0.096 | 0.1394 | 0.0 |
| 39 | 1.28 | 10.1 | 0.087 | 0.1427 | 0.0 |
| 40 | 1.30 | 10.1 | 0.092 | 0.1484 | 0.0 |
| 41 | 1.31 | 10.1 | 0.101 | 0.1524 | 0.0 |
| 42 | 1.33 | 10.1 | 0.108 | 0.1507 | 0.1 |
| 43 | 1.35 | 10.1 | 0.109 | 0.1538 | 0.1 |
| 44 | 1.37 | 10.1 | 0.110 | 0.1567 | 0.1 |
| 45 | 1.39 | 10.1 | 0.128 | 0.1557 | 0.1 |
| 46 | 1.41 | 10.1 | 0.121 | 0.1546 | 0.1 |
| 47 | 1.43 | 10.1 | 0.122 | 0.1564 | 0.1 |
| 48 | 1.45 | 10.1 | 0.131 | 0.1707 | 0.1 |
| 49 | 1.47 | 10.1 | 0.143 | 0.1662 | 0.1 |
| 50 | 1.49 | 10.1 | 0.134 | 0.1692 | 0.1 |
| 51 | 1.51 | 10.1 | 0.121 | 0.1764 | 0.1 |
| 52 | 1.53 | 10.1 | 0.128 | 0.1818 | 0.1 |
| 53 | 1.55 | 10.1 | 0.123 | 0.1842 | 0.1 |
| 54 | 1.57 | 10.1 | 0.111 | 0.1863 | 0.0 |
| 55 | 1.59 | 10.1 | 0.122 | 0.1857 | 0.1 |
| 56 | 1.61 | 10.1 | 0.121 | 0.1908 | 0.0 |
| 57 | 1.64 | 10.1 | 0.117 | 0.1922 | 0.0 |
| 58 | 1.66 | 10.1 | 0.110 | 0.1911 | 0.0 |
| 59 | 1.68 | 10.1 | 0.126 | 0.1905 | 0.1 |
| 60 | 1.71 | 10.1 | 0.133 | 0.2007 | 0.1 |
| 61 | 1.73 | 10.1 | 0.127 | 0.2045 | 0.1 |
| 62 | 1.75 | 10.0 | 0.130 | 0.2071 | 0.1 |
| 63 | 1.78 | 10.0 | 0.134 | 0.2163 | 0.1 |
| 64 | 1.80 | 10.0 | 0.123 | 0.2185 | 0.0 |
| 65 | 1.83 | 10.0 | 0.125 | 0.2289 | 0.0 |
| 66 | 1.85 | 10.0 | 0.137 | 0.2287 | 0.1 |
| 67 | 1.87 | 10.0 | 0.108 | 0.2213 | 0.0 |
| 68 | 1.89 | 10.0 | 0.109 | 0.2244 | 0.0 |
| 69 | 1.91 | 10.0 | 0.122 | 0.2242 | 0.0 |
| 70 | 1.93 | 10.0 | 0.112 | 0.2227 | 0.0 |
| 71 | 1.95 | 10.0 | 0.102 | 0.2232 | 0.0 |
| 72 | 1.98 | 10.0 | 0.101 | 0.2246 | 0.0 |
| 73 | 2.00 | 10.0 | 0.086 | 0.2277 | 0.0 |
| 74 | 2.02 | 10.0 | 0.120 | 0.2275 | 0.0 |
| 75 | 2.05 | 10.0 | 0.136 | 0.2318 | 0.1 |
| 76 | 2.08 | 10.0 | 0.126 | 0.2341 | 0.0 |
| 77 | 2.11 | 10.0 | 0.124 | 0.2369 | 0.0 |
| 78 | 2.13 | 10.0 | 0.118 | 0.2326 | 0.0 |
| 79 | 2.15 | 10.0 | 0.109 | 0.2335 | 0.0 |
| 80 | 2.17 | 10.0 | 0.120 | 0.2258 | 0.0 |
| 81 | 2.20 | 10.0 | 0.124 | 0.2256 | 0.0 |
| 82 | 2.23 | 10.0 | 0.105 | 0.2303 | 0.0 |
| 83 | 2.27 | 10.0 | 0.112 | 0.2502 | 0.0 |
| 84 | 2.30 | 10.0 | 0.115 | 0.2645 | 0.0 |
| 85 | 2.34 | 10.0 | 0.123 | 0.2853 | 0.0 |
| 86 | 2.39 | 10.0 | 0.052 | 0.2925 | 0.0 |
| 87 | 2.58 | 10.0 | 0.051 | 0.2526 | 0.0 |
| 88 | 2.61 | 10.0 | 0.136 | 0.2740 | 0.0 |
| 89 | 2.67 | 10.0 | 0.056 | 0.2778 | 0.0 |
| 90 | 3.13 | 9.9 | 0.043 | 0.1393 | 0.0 |
| 91 | 3.36 | 9.9 | 0.048 | 0.1450 | 0.0 |
| 92 | 3.49 | 9.9 | 0.037 | 0.0925 | 0.0 |
| 93 | 3.58 | 9.8 | 0.039 | 0.1103 | 0.0 |
| 94 | 3.62 | 9.8 | 0.040 | 0.0968 | 0.0 |
| 95 | 4.51 | 9.7 | 0.048 | 0.0726 | 0.0 |
| 96 | 5.79 | 9.4 | 0.104 | the rule fails | 0.0 |
| 97 | 6.08 | 9.4 | 0.020 | 0.1691 | 0.0 |
| 98 | 7.07 | 9.1 | 0.126 | 0.6226 | 0.0 |
| 99 | 7.14 | 9.1 | 0.219 | 0.4602 | 0.1 |
| 100 | 7.22 | 9.1 | 0.099 | the rule fails | 0.0 |
| 101 | 7.60 | 9.0 | 0.148 | 0.6750 | 0.0 |
| 102 | 7.73 | 8.9 | 0.174 | 0.5158 | 0.0 |
| 103 | 7.85 | 8.9 | 0.097 | the rule fails | 0.0 |
| 104 | 8.15 | 8.8 | 0.114 | 1.0388 | 0.0 |
| 105 | 8.38 | 8.7 | 0.136 | 0.8749 | 0.0 |
| 106 | 8.45 | 8.7 | 0.171 | 0.9055 | 0.0 |
| 107 | 8.58 | 8.7 | 0.459 | 0.4814 | 0.2 |
| 108 | 8.86 | 8.6 | 0.215 | 0.8936 | 0.1 |

The heat capacity comes to 1.07 MJ/(m³ K), and the last column to 0.0344 W/(m K). The mean mode moves at 0.14 km/s and has a width of 0.22 THz, against a mean spacing between branches of 8.97/108 = 0.083 THz. Weighted by the particle conductivity, the median speed is 1.05 km/s, the median lifetime 3.7 ps and the median mean free path 4.2 nm.

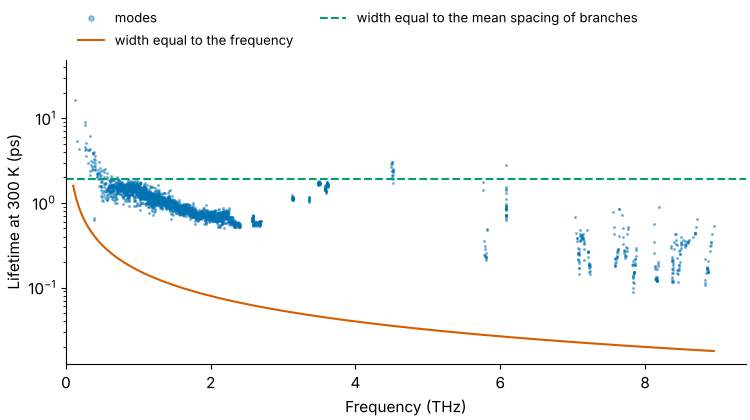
The lifetimes at 300 K of 2,500 modes of ordering F3-1, picked at random from the mesh's distinct wave vectors. Modes below the dashed line overlap their neighbours, as do some above it where branches crowd. Below the solid line a mode would hardly oscillate, and none of those drawn lies there. The short lifetimes in flat branches from 5.8 THz up are probably artefacts of the rule for isotopes, which fails there.

#### The conductivity

Conductivities are in W/(m K). x, y and z are the Cartesian axes in which the conventional cell's unit vectors are a = (1.000, 0.000, 0.000), b = (0.229, 0.974, 0.000), c = (0.007, 0.002, 1.000).

| T (K) | xx | yy | zz | yz | xz | xy | Mean as particles | Mean between branches | Mean in total | Width ÷ frequency, capped at 100%, mean by heat capacity |
| --- | --- | --- | --- | --- | --- | --- | --- | --- | --- | --- |
| 50 | 0.291 | 0.260 | 0.337 | −0.004 | −0.015 | 0.018 | 0.217 | 0.079 | 0.296 | 1.9% |
| 100 | 0.203 | 0.188 | 0.229 | −0.003 | −0.009 | 0.003 | 0.103 | 0.103 | 0.207 | 3.8% |
| 150 | 0.177 | 0.166 | 0.196 | −0.003 | −0.007 | 0.000 | 0.069 | 0.111 | 0.180 | 5.5% |
| 200 | 0.164 | 0.154 | 0.180 | −0.003 | −0.006 | −0.001 | 0.051 | 0.115 | 0.166 | 7.2% |
| 300 | 0.150 | 0.143 | 0.162 | −0.003 | −0.004 | −0.001 | 0.034 | 0.117 | 0.152 | 10.7% |
| 400 | 0.143 | 0.136 | 0.153 | −0.002 | −0.004 | 0.000 | 0.026 | 0.118 | 0.144 | 14.3% |
| 500 | 0.138 | 0.132 | 0.146 | −0.002 | −0.003 | 0.001 | 0.021 | 0.118 | 0.139 | 17.8% |
| 600 | 0.135 | 0.129 | 0.141 | −0.002 | −0.003 | 0.002 | 0.017 | 0.118 | 0.135 | 21.3% |
| 750 | 0.132 | 0.126 | 0.136 | −0.002 | −0.003 | 0.004 | 0.014 | 0.117 | 0.131 | 26.6% |
| 900 | 0.129 | 0.123 | 0.131 | −0.002 | −0.003 | 0.005 | 0.012 | 0.116 | 0.128 | 31.9% |

At 300 K the principal values are 0.142, 0.149 and 0.164, and the terms between branches give 77% of the mean. From 300 to 600 K the mean goes as T to the power −0.17, where particles with a classical heat capacity would give −1. The value at 50 K hangs on few modes, and is the least sure.

With the heat capacity C, the mean conductivity gives the diffusivity κ/C, which sets how fast a change of temperature spreads, and the effusivity √(κC), which sets how much heat a surface takes up.

| T (K) | κ (W/(m K)) | C (MJ/(m³ K)) | Diffusivity (mm²/s) | Effusivity (W √s/(m² K)) |
| --- | --- | --- | --- | --- |
| 100 | 0.207 | 0.957 | 0.216 | 440 |
| 300 | 0.152 | 1.07 | 0.142 | 400 |
| 600 | 0.135 | 1.09 | 0.124 | 380 |

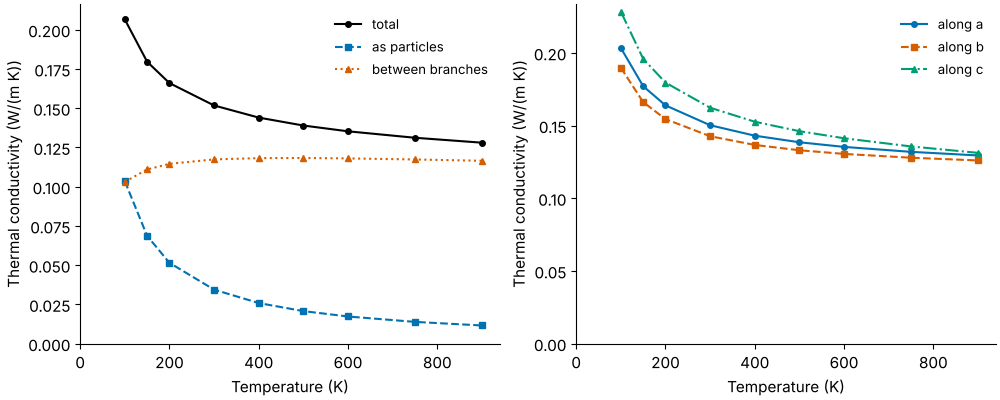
The lattice's thermal conductivity of ordering F3-1, from the first run (on a mesh, with Lorentzian lines), as the mean over directions with its two parts (left), and in total along the conventional cell's axes (right).

#### Which phonons carry it

| Frequency (THz) | Particle conductivity at 300 K (mW/(m K)) |
| --- | --- |
| 0.00 to 0.45 | 23.5 |
| 0.45 to 0.90 | 6.7 |
| 0.90 to 1.35 | 1.5 |
| 1.35 to 1.80 | 1.2 |
| 1.80 to 2.25 | 0.7 |
| 2.25 to 2.70 | 0.2 |
| 2.70 to 3.14 | 0.0 |
| 3.14 to 3.59 | 0.0 |
| 3.59 to 4.04 | 0.0 |
| 4.04 to 4.49 | 0.0 |
| 4.49 to 4.94 | 0.0 |
| 4.94 to 5.39 | 0.0 |
| 5.39 to 5.84 | 0.0 |
| 5.84 to 6.29 | 0.0 |
| 6.29 to 6.74 | 0.0 |
| 6.74 to 7.19 | 0.1 |
| 7.19 to 7.64 | 0.0 |
| 7.64 to 8.09 | 0.0 |
| 8.09 to 8.54 | 0.1 |
| 8.54 to 8.99 | 0.2 |

| Mean free path up to (nm) | Share of the particle conductivity |
| --- | --- |
| 0.060 | 0.7% |
| 0.12 | 4.2% |
| 0.24 | 11.8% |
| 0.48 | 17.5% |
| 0.96 | 22.1% |
| 1.9 | 31.2% |
| 3.9 | 46.1% |
| 7.7 | 69.6% |
| 15 | 93.3% |

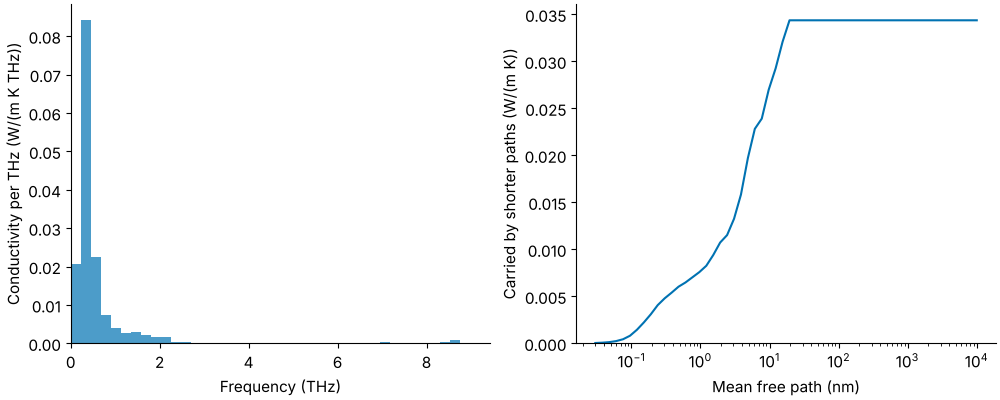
Which phonons of ordering F3-1 carry the particle part of the conductivity at 300 K, by frequency (left) and accumulated over mean free path (right). Half of it comes from under 0.4 THz, and half from paths shorter than 4.2 nm.

Walls a distance L apart add a rate of about v/L to each mode. This is the mean conductivity with them, taking the terms between branches as unchanged, beside that of an isotopically pure crystal.

| T (K) | Large crystal | L = 10 nm | L = 30 nm | L = 100 nm | L = 1,000 nm | No isotopes |
| --- | --- | --- | --- | --- | --- | --- |
| 100 | 0.207 | 0.154 | 0.175 | 0.193 | 0.205 | 0.207 |
| 300 | 0.152 | 0.142 | 0.147 | 0.150 | 0.152 | 0.152 |
| 600 | 0.135 | 0.132 | 0.134 | 0.135 | 0.135 | 0.135 |

#### Convergence

At 300 K, as means over directions in W/(m K):

| Run | Wave vectors | Range of the constants (Å) | As particles | Between branches | Total |
| --- | --- | --- | --- | --- | --- |
| Main | 180 | 6.73 | 0.034 | 0.117 | 0.152 |
| Coarser mesh | 64 | 6.73 | 0.026 | 0.120 | 0.146 |
| Coarser mesh and shorter range | 64 | 5.50 | 0.029 | 0.120 | 0.149 |

The bar below also uses the test against r²SCAN+rVV10 that was made for the thermal expansion, in which the potential's harmonic forces were 0.97 times DFT's, and its anharmonic ones 0.96 times.

The runs' differences give an error bar on the mean at 300 K. Where the finer mesh gives more, what a mesh misses is taken to go as its spacing. The particle part goes as the harmonic constants to the power 3.5, over the square of the cubic ones, and the coherence roughly as the root of the harmonic ones. Scaling each set to match DFT's forces gives the last two rows.

| Source | Arithmetic | Change (W/(m K)) |
| --- | --- | --- |
| Mesh, carried on to an endless one | (0.152 − 0.146)/(∛(180/64) − 1) | 0.015 |
| Range of the constants | 0.149 − 0.146 | 0.003 |
| The potential against DFT, in the particle part | 0.034 × (0.96²/0.97^3.5 − 1) | 0.001 |
| The potential against DFT, in the coherence | 0.117 × (1/√0.97 − 1) | 0.002 |

The root of the sum of their squares is 0.015 W/(m K).

A finite mesh misses the longest sound waves, and relaxation times treat collisions that keep the crystal momentum as if they resisted the flow. Both tend to make the value too low, and leaving out four-phonon scattering and defects makes it too high.

### Ordering F3-3

The structure (36 atoms in the primitive cell) is at rest in the potential, and its harmonic constants come from a supercell of 144 atoms.

#### How anharmonic it is

Six supercells were drawn at each temperature from the harmonic phonons' own distribution of displacements, with zero-point motion and without modes under 0.3 THz. The measure is the rms of the force that the harmonic constants miss, over the rms of the whole force. Perturbation theory is taken here to be rough where that passes 0.4.

| T (K) | All atoms | Mg | Rb | I | Hg | Tl |
| --- | --- | --- | --- | --- | --- | --- |
| 100 | 0.225 | 0.210 | 0.296 | 0.229 | 0.145 | 0.317 |
| 300 | 0.402 | 0.329 | 0.569 | 0.390 | 0.408 | 0.497 |
| 600 | 0.675 | 0.435 | 0.896 | 0.678 | 0.455 | 0.637 |

#### Third-order force constants

Each atom of the primitive cell was moved by ±0.03 Å along each axis, together with each atom within 7.01 Å of it, in a supercell of 108 atoms. That took 53,136 supercells. From the force F on a third atom, Φ = −[F(+,+) − F(+,−) − F(−,+) + F(−,−)]/(4h²), where h is the step. The constants were kept for the 31,332 ordered sets of three atoms, the first in the primitive cell, that all lie within that range of one another. They should not depend on the order of the three, and averaging over the orders changed them by 3.44%. They should also sum to zero over any one atom, since moving the whole crystal costs nothing. The cut-off breaks that rule slightly, and restoring it changed them by 1.40%.

#### Widths

A mode decays into two others, or merges with one, at a rate given by the golden rule, and its width is that rate over 2π. The sum runs over a mesh of 180 wave vectors, of which 92 are distinct, with tetrahedra for the conservation of energy. Natural isotopes add a width that doesn't depend on temperature. Widths here are full widths in THz, and a lifetime is τ = 1/(2π × width). These are the optical modes at Γ. The rule fails for a mode that is wider than its frequency, and overstates the isotopes' width in a flat branch. No separate long-range electric term is added to the phonons, so the splitting of longitudinal from transverse optical modes is missing at Γ and rough near it.

| Mode | THz | Width at 100 K | 300 K | 600 K | From isotopes | Lifetime at 300 K (ps) |
| --- | --- | --- | --- | --- | --- | --- |
| 4 | 0.49 | 0.1345 | 0.4084 | overdamped | 0.0000 | 0.390 |
| 5 | 0.51 | 0.0662 | 0.2020 | 0.4046 | 0.0000 | 0.788 |
| 6 | 0.60 | 0.0563 | 0.1722 | 0.3451 | 0.0000 | 0.924 |
| 7 | 0.61 | 0.0825 | 0.2512 | 0.5032 | 0.0000 | 0.634 |
| 8 | 0.66 | 0.0441 | 0.1350 | 0.2705 | 0.0000 | 1.18 |
| 9 | 0.69 | 0.0797 | 0.2424 | 0.4856 | 0.0000 | 0.656 |
| 10 | 0.71 | 0.0724 | 0.2209 | 0.4426 | 0.0000 | 0.720 |
| 11 | 0.74 | 0.0626 | 0.1907 | 0.3819 | 0.0000 | 0.835 |
| 12 | 0.76 | 0.0334 | 0.1028 | 0.2061 | 0.0000 | 1.55 |
| 13 | 0.79 | 0.0389 | 0.1195 | 0.2396 | 0.0000 | 1.33 |
| 14 | 0.79 | 0.0314 | 0.0964 | 0.1932 | 0.0000 | 1.65 |
| 15 | 0.82 | 0.0632 | 0.1927 | 0.3860 | 0.0000 | 0.826 |
| 16 | 0.85 | 0.0299 | 0.0917 | 0.1839 | 0.0000 | 1.73 |
| 17 | 0.86 | 0.0290 | 0.0892 | 0.1787 | 0.0000 | 1.78 |
| 18 | 0.88 | 0.0443 | 0.1360 | 0.2727 | 0.0000 | 1.17 |
| 19 | 0.89 | 0.0325 | 0.1000 | 0.2006 | 0.0000 | 1.59 |
| 20 | 0.91 | 0.0635 | 0.1934 | 0.3874 | 0.0000 | 0.823 |
| 21 | 0.93 | 0.0395 | 0.1208 | 0.2422 | 0.0000 | 1.32 |
| 22 | 0.95 | 0.0540 | 0.1656 | 0.3319 | 0.0000 | 0.961 |
| 23 | 0.97 | 0.0535 | 0.1631 | 0.3267 | 0.0000 | 0.976 |
| 24 | 0.99 | 0.0616 | 0.1871 | 0.3746 | 0.0001 | 0.850 |
| 25 | 1.01 | 0.0395 | 0.1206 | 0.2417 | 0.0000 | 1.32 |
| 26 | 1.04 | 0.0645 | 0.1964 | 0.3935 | 0.0000 | 0.810 |
| 27 | 1.05 | 0.1246 | 0.3768 | 0.7543 | 0.0000 | 0.422 |
| 28 | 1.10 | 0.1022 | 0.3090 | 0.6185 | 0.0000 | 0.515 |
| 29 | 1.11 | 0.0494 | 0.1505 | 0.3015 | 0.0000 | 1.06 |
| 30 | 1.13 | 0.0511 | 0.1565 | 0.3138 | 0.0001 | 1.02 |
| 31 | 1.14 | 0.0994 | 0.3005 | 0.6015 | 0.0000 | 0.530 |
| 32 | 1.15 | 0.0583 | 0.1772 | 0.3549 | 0.0001 | 0.898 |
| 33 | 1.19 | 0.0472 | 0.1434 | 0.2871 | 0.0001 | 1.11 |
| 34 | 1.20 | 0.1558 | 0.4687 | 0.9376 | 0.0000 | 0.340 |
| 35 | 1.22 | 0.0569 | 0.1732 | 0.3468 | 0.0001 | 0.919 |
| 36 | 1.23 | 0.0528 | 0.1611 | 0.3228 | 0.0001 | 0.988 |
| 37 | 1.24 | 0.0730 | 0.2204 | 0.4410 | 0.0001 | 0.722 |
| 38 | 1.24 | 0.0533 | 0.1618 | 0.3240 | 0.0001 | 0.983 |
| 39 | 1.27 | 0.0831 | 0.2528 | 0.5066 | 0.0001 | 0.629 |
| 40 | 1.31 | 0.0432 | 0.1314 | 0.2632 | 0.0001 | 1.21 |
| 41 | 1.32 | 0.0471 | 0.1431 | 0.2867 | 0.0001 | 1.11 |
| 42 | 1.35 | 0.0714 | 0.2161 | 0.4327 | 0.0001 | 0.736 |
| 43 | 1.36 | 0.0664 | 0.2021 | 0.4050 | 0.0000 | 0.787 |
| 44 | 1.38 | 0.0671 | 0.2030 | 0.4064 | 0.0001 | 0.784 |
| 45 | 1.39 | 0.0775 | 0.2335 | 0.4673 | 0.0001 | 0.681 |
| 46 | 1.43 | 0.0733 | 0.2211 | 0.4424 | 0.0000 | 0.720 |
| 47 | 1.44 | 0.0603 | 0.1823 | 0.3649 | 0.0000 | 0.873 |
| 48 | 1.47 | 0.0455 | 0.1378 | 0.2759 | 0.0000 | 1.15 |
| 49 | 1.47 | 0.0702 | 0.2118 | 0.4237 | 0.0000 | 0.751 |
| 50 | 1.49 | 0.0599 | 0.1807 | 0.3616 | 0.0000 | 0.881 |
| 51 | 1.51 | 0.0652 | 0.1967 | 0.3936 | 0.0000 | 0.809 |
| 52 | 1.54 | 0.0608 | 0.1836 | 0.3675 | 0.0000 | 0.867 |
| 53 | 1.56 | 0.0828 | 0.2489 | 0.4979 | 0.0000 | 0.639 |
| 54 | 1.58 | 0.0730 | 0.2197 | 0.4395 | 0.0001 | 0.724 |
| 55 | 1.59 | 0.0631 | 0.1904 | 0.3811 | 0.0000 | 0.836 |
| 56 | 1.60 | 0.0879 | 0.2634 | 0.5268 | 0.0000 | 0.604 |
| 57 | 1.62 | 0.0644 | 0.1935 | 0.3871 | 0.0000 | 0.822 |
| 58 | 1.64 | 0.0829 | 0.2488 | 0.4977 | 0.0000 | 0.640 |
| 59 | 1.69 | 0.0763 | 0.2292 | 0.4585 | 0.0000 | 0.694 |
| 60 | 1.73 | 0.0705 | 0.2113 | 0.4226 | 0.0006 | 0.751 |
| 61 | 1.75 | 0.0630 | 0.1888 | 0.3775 | 0.0001 | 0.843 |
| 62 | 1.77 | 0.0705 | 0.2113 | 0.4226 | 0.0004 | 0.752 |
| 63 | 1.78 | 0.0751 | 0.2248 | 0.4495 | 0.0000 | 0.708 |
| 64 | 1.80 | 0.0734 | 0.2192 | 0.4383 | 0.0001 | 0.726 |
| 65 | 1.80 | 0.0869 | 0.2594 | 0.5185 | 0.0000 | 0.614 |
| 66 | 1.86 | 0.0726 | 0.2166 | 0.4330 | 0.0004 | 0.733 |
| 67 | 1.89 | 0.0762 | 0.2271 | 0.4539 | 0.0000 | 0.701 |
| 68 | 1.92 | 0.0970 | 0.2899 | 0.5796 | 0.0001 | 0.549 |
| 69 | 1.95 | 0.0793 | 0.2365 | 0.4728 | 0.0000 | 0.673 |
| 70 | 1.97 | 0.0721 | 0.2148 | 0.4292 | 0.0000 | 0.741 |
| 71 | 2.01 | 0.0777 | 0.2315 | 0.4627 | 0.0000 | 0.687 |
| 72 | 2.04 | 0.0625 | 0.1859 | 0.3716 | 0.0000 | 0.856 |
| 73 | 2.05 | 0.0765 | 0.2279 | 0.4556 | 0.0000 | 0.698 |
| 74 | 2.08 | 0.0814 | 0.2414 | 0.4824 | 0.0000 | 0.659 |
| 75 | 2.10 | 0.0900 | 0.2666 | 0.5325 | 0.0000 | 0.597 |
| 76 | 2.11 | 0.0787 | 0.2333 | 0.4661 | 0.0000 | 0.682 |
| 77 | 2.13 | 0.0695 | 0.2061 | 0.4117 | 0.0001 | 0.772 |
| 78 | 2.16 | 0.0711 | 0.2104 | 0.4202 | 0.0000 | 0.756 |
| 79 | 2.18 | 0.0738 | 0.2188 | 0.4371 | 0.0000 | 0.727 |
| 80 | 2.21 | 0.0691 | 0.2071 | 0.4143 | 0.0000 | 0.768 |
| 81 | 2.23 | 0.0979 | 0.2889 | 0.5768 | 0.0000 | 0.551 |
| 82 | 2.25 | 0.0835 | 0.2465 | 0.4923 | 0.0000 | 0.646 |
| 83 | 2.30 | 0.0758 | 0.2242 | 0.4477 | 0.0002 | 0.709 |
| 84 | 2.40 | 0.0860 | 0.2536 | 0.5063 | 0.0012 | 0.625 |
| 85 | 2.49 | 0.0785 | 0.2313 | 0.4618 | 0.0003 | 0.687 |
| 86 | 2.55 | 0.1060 | 0.3109 | 0.6205 | 0.0000 | 0.512 |
| 87 | 2.57 | 0.0822 | 0.2420 | 0.4832 | 0.0044 | 0.646 |
| 88 | 2.67 | 0.1054 | 0.3082 | 0.6149 | 0.0001 | 0.516 |
| 89 | 2.71 | 0.0732 | 0.2145 | 0.4281 | 0.0000 | 0.742 |
| 90 | 3.12 | 0.0510 | 0.1505 | 0.3005 | 0.0000 | 1.06 |
| 91 | 3.32 | 0.0533 | 0.1594 | 0.3190 | 0.0005 | 0.996 |
| 92 | 3.50 | 0.0326 | 0.0935 | 0.1861 | 0.0000 | 1.70 |
| 93 | 3.54 | 0.0416 | 0.1217 | 0.2429 | 0.0000 | 1.31 |
| 94 | 3.58 | 0.0421 | 0.1205 | 0.2399 | 0.0000 | 1.32 |
| 95 | 4.45 | 0.0241 | 0.0724 | 0.1449 | 0.0000 | 2.20 |
| 96 | 5.53 | 0.0499 | 0.1434 | 0.2859 | 0.5212 | 0.240 |
| 97 | 6.04 | 0.0214 | 0.0581 | 0.1150 | 0.1102 | 0.946 |
| 98 | 7.05 | 0.0617 | 0.2085 | 0.4225 | 0.1831 | 0.407 |
| 99 | 7.11 | 0.0823 | 0.2700 | 0.5457 | 0.3993 | 0.238 |
| 100 | 7.24 | 0.0779 | 0.2600 | 0.5263 | 0.0356 | 0.538 |
| 101 | 7.57 | 0.0744 | 0.2369 | 0.4772 | 0.3054 | 0.293 |
| 102 | 7.68 | 0.0741 | 0.2240 | 0.4485 | 0.1844 | 0.390 |
| 103 | 7.80 | 0.0579 | 0.1713 | 0.3422 | the rule fails | none |
| 104 | 8.09 | 0.0572 | 0.1795 | 0.3610 | 0.4598 | 0.249 |
| 105 | 8.31 | 0.1104 | 0.3000 | 0.5932 | 0.0000 | 0.531 |
| 106 | 8.41 | 0.1612 | 0.4330 | 0.8551 | the rule fails | none |
| 107 | 8.46 | 0.1301 | 0.3497 | 0.6907 | 0.1451 | 0.322 |
| 108 | 8.74 | 0.0519 | 0.1451 | 0.2878 | 0.2306 | 0.424 |

Over the whole mesh at 300 K, with the branches numbered by frequency and the means weighted by heat capacity:

| Branch | Mean THz | Heat capacity (kJ/(m³ K)) | Mean speed (km/s) | Mean width (THz) | Particle conductivity (mW/(m K)) |
| --- | --- | --- | --- | --- | --- |
| 1 | 0.34 | 9.8 | 0.806 | 0.1125 | 5.4 |
| 2 | 0.41 | 10.0 | 0.712 | 0.1284 | 4.5 |
| 3 | 0.47 | 10.0 | 0.550 | 0.1692 | 2.8 |
| 4 | 0.53 | 10.1 | 0.334 | 0.1859 | 0.6 |
| 5 | 0.57 | 10.1 | 0.238 | 0.2098 | 0.2 |
| 6 | 0.60 | 10.1 | 0.228 | 0.1801 | 0.2 |
| 7 | 0.64 | 10.1 | 0.212 | 0.1733 | 0.2 |
| 8 | 0.67 | 10.1 | 0.229 | 0.1894 | 0.2 |
| 9 | 0.70 | 10.1 | 0.143 | 0.1986 | 0.1 |
| 10 | 0.73 | 10.1 | 0.143 | 0.1831 | 0.1 |
| 11 | 0.76 | 10.1 | 0.173 | 0.1547 | 0.2 |
| 12 | 0.78 | 10.1 | 0.137 | 0.1684 | 0.1 |
| 13 | 0.80 | 10.1 | 0.130 | 0.1340 | 0.1 |
| 14 | 0.82 | 10.1 | 0.128 | 0.1341 | 0.1 |
| 15 | 0.84 | 10.1 | 0.136 | 0.1430 | 0.1 |
| 16 | 0.86 | 10.1 | 0.143 | 0.1421 | 0.1 |
| 17 | 0.88 | 10.1 | 0.114 | 0.1544 | 0.1 |
| 18 | 0.89 | 10.1 | 0.111 | 0.1449 | 0.1 |
| 19 | 0.91 | 10.1 | 0.112 | 0.1448 | 0.1 |
| 20 | 0.93 | 10.1 | 0.109 | 0.1438 | 0.1 |
| 21 | 0.95 | 10.1 | 0.096 | 0.1414 | 0.0 |
| 22 | 0.96 | 10.1 | 0.117 | 0.1563 | 0.1 |
| 23 | 0.98 | 10.1 | 0.123 | 0.1519 | 0.1 |
| 24 | 1.00 | 10.1 | 0.130 | 0.1589 | 0.1 |
| 25 | 1.02 | 10.1 | 0.111 | 0.1708 | 0.0 |
| 26 | 1.04 | 10.1 | 0.123 | 0.1851 | 0.1 |
| 27 | 1.07 | 10.1 | 0.129 | 0.2098 | 0.1 |
| 28 | 1.09 | 10.1 | 0.128 | 0.2089 | 0.1 |
| 29 | 1.11 | 10.1 | 0.115 | 0.2145 | 0.0 |
| 30 | 1.13 | 10.1 | 0.101 | 0.2204 | 0.0 |
| 31 | 1.14 | 10.1 | 0.096 | 0.2114 | 0.0 |
| 32 | 1.16 | 10.1 | 0.102 | 0.2037 | 0.0 |
| 33 | 1.17 | 10.1 | 0.107 | 0.1973 | 0.0 |
| 34 | 1.19 | 10.1 | 0.103 | 0.2025 | 0.0 |
| 35 | 1.21 | 10.1 | 0.108 | 0.2059 | 0.0 |
| 36 | 1.22 | 10.1 | 0.113 | 0.2211 | 0.0 |
| 37 | 1.24 | 10.1 | 0.103 | 0.2206 | 0.0 |
| 38 | 1.26 | 10.1 | 0.098 | 0.1984 | 0.0 |
| 39 | 1.27 | 10.1 | 0.112 | 0.2067 | 0.0 |
| 40 | 1.29 | 10.1 | 0.116 | 0.1985 | 0.0 |
| 41 | 1.31 | 10.1 | 0.106 | 0.2039 | 0.0 |
| 42 | 1.33 | 10.1 | 0.109 | 0.1905 | 0.0 |
| 43 | 1.35 | 10.1 | 0.116 | 0.1959 | 0.0 |
| 44 | 1.37 | 10.1 | 0.116 | 0.1964 | 0.0 |
| 45 | 1.39 | 10.1 | 0.118 | 0.2021 | 0.0 |
| 46 | 1.42 | 10.1 | 0.124 | 0.2049 | 0.1 |
| 47 | 1.44 | 10.0 | 0.132 | 0.2003 | 0.1 |
| 48 | 1.46 | 10.0 | 0.121 | 0.1935 | 0.0 |
| 49 | 1.48 | 10.0 | 0.122 | 0.1985 | 0.0 |
| 50 | 1.51 | 10.0 | 0.127 | 0.1920 | 0.1 |
| 51 | 1.53 | 10.0 | 0.117 | 0.2018 | 0.0 |
| 52 | 1.55 | 10.0 | 0.128 | 0.2068 | 0.1 |
| 53 | 1.57 | 10.0 | 0.105 | 0.2170 | 0.0 |
| 54 | 1.59 | 10.0 | 0.121 | 0.2180 | 0.0 |
| 55 | 1.61 | 10.0 | 0.113 | 0.2261 | 0.0 |
| 56 | 1.63 | 10.0 | 0.111 | 0.2391 | 0.0 |
| 57 | 1.65 | 10.0 | 0.120 | 0.2337 | 0.0 |
| 58 | 1.67 | 10.0 | 0.145 | 0.2363 | 0.1 |
| 59 | 1.70 | 10.0 | 0.129 | 0.2356 | 0.0 |
| 60 | 1.73 | 10.0 | 0.137 | 0.2352 | 0.1 |
| 61 | 1.75 | 10.0 | 0.115 | 0.2327 | 0.0 |
| 62 | 1.77 | 10.0 | 0.102 | 0.2332 | 0.0 |
| 63 | 1.79 | 10.0 | 0.100 | 0.2216 | 0.0 |
| 64 | 1.82 | 10.0 | 0.133 | 0.2171 | 0.1 |
| 65 | 1.84 | 10.0 | 0.128 | 0.2258 | 0.0 |
| 66 | 1.86 | 10.0 | 0.113 | 0.2290 | 0.0 |
| 67 | 1.89 | 10.0 | 0.128 | 0.2318 | 0.0 |
| 68 | 1.92 | 10.0 | 0.121 | 0.2244 | 0.0 |
| 69 | 1.94 | 10.0 | 0.125 | 0.2221 | 0.0 |
| 70 | 1.96 | 10.0 | 0.114 | 0.2249 | 0.0 |
| 71 | 1.99 | 10.0 | 0.113 | 0.2320 | 0.0 |
| 72 | 2.01 | 10.0 | 0.105 | 0.2378 | 0.0 |
| 73 | 2.04 | 10.0 | 0.127 | 0.2395 | 0.0 |
| 74 | 2.07 | 10.0 | 0.137 | 0.2381 | 0.1 |
| 75 | 2.09 | 10.0 | 0.148 | 0.2301 | 0.1 |
| 76 | 2.11 | 10.0 | 0.133 | 0.2244 | 0.1 |
| 77 | 2.14 | 10.0 | 0.150 | 0.2318 | 0.1 |
| 78 | 2.16 | 10.0 | 0.126 | 0.2288 | 0.0 |
| 79 | 2.19 | 10.0 | 0.114 | 0.2270 | 0.0 |
| 80 | 2.21 | 10.0 | 0.113 | 0.2208 | 0.0 |
| 81 | 2.25 | 10.0 | 0.119 | 0.2310 | 0.0 |
| 82 | 2.28 | 10.0 | 0.134 | 0.2574 | 0.0 |
| 83 | 2.31 | 10.0 | 0.151 | 0.2656 | 0.1 |
| 84 | 2.39 | 10.0 | 0.132 | 0.2660 | 0.0 |
| 85 | 2.48 | 10.0 | 0.132 | 0.2227 | 0.0 |
| 86 | 2.56 | 10.0 | 0.071 | 0.2877 | 0.0 |
| 87 | 2.59 | 10.0 | 0.099 | 0.2648 | 0.0 |
| 88 | 2.68 | 9.9 | 0.036 | 0.3172 | 0.0 |
| 89 | 2.77 | 9.9 | 0.173 | 0.2508 | 0.1 |
| 90 | 3.11 | 9.9 | 0.043 | 0.1523 | 0.0 |
| 91 | 3.32 | 9.9 | 0.044 | 0.1736 | 0.0 |
| 92 | 3.51 | 9.8 | 0.037 | 0.0957 | 0.0 |
| 93 | 3.56 | 9.8 | 0.045 | 0.1143 | 0.0 |
| 94 | 3.58 | 9.8 | 0.042 | 0.1154 | 0.0 |
| 95 | 4.47 | 9.7 | 0.047 | 0.0839 | 0.0 |
| 96 | 5.54 | 9.5 | 0.108 | 0.5498 | 0.0 |
| 97 | 6.04 | 9.3 | 0.022 | 0.1690 | 0.0 |
| 98 | 7.08 | 9.1 | 0.159 | 0.4691 | 0.0 |
| 99 | 7.14 | 9.1 | 0.182 | 0.5266 | 0.0 |
| 100 | 7.22 | 9.0 | 0.106 | 0.6767 | 0.0 |
| 101 | 7.59 | 8.9 | 0.132 | 0.7322 | 0.0 |
| 102 | 7.71 | 8.9 | 0.174 | 0.4823 | 0.0 |
| 103 | 7.80 | 8.9 | 0.080 | the rule fails | 0.0 |
| 104 | 8.12 | 8.8 | 0.137 | 0.8527 | 0.0 |
| 105 | 8.35 | 8.7 | 0.135 | 0.8520 | 0.0 |
| 106 | 8.42 | 8.7 | 0.147 | the rule fails | 0.0 |
| 107 | 8.55 | 8.7 | 0.422 | 0.4706 | 0.2 |
| 108 | 8.78 | 8.6 | 0.213 | 0.8525 | 0.0 |

The heat capacity comes to 1.07 MJ/(m³ K), and the last column to 0.0187 W/(m K). The mean mode moves at 0.14 km/s and has a width of 0.25 THz, against a mean spacing between branches of 8.89/108 = 0.082 THz. Weighted by the particle conductivity, the median speed is 0.95 km/s, the median lifetime 1.6 ps and the median mean free path 1.6 nm.

#### The conductivity

Conductivities are in W/(m K). x, y and z are the Cartesian axes in which the conventional cell's unit vectors are a = (1.000, 0.000, 0.000), b = (0.232, 0.973, 0.000), c = (0.005, 0.000, 1.000).

| T (K) | xx | yy | zz | yz | xz | xy | Mean as particles | Mean between branches | Mean in total | Width ÷ frequency, capped at 100%, mean by heat capacity |
| --- | --- | --- | --- | --- | --- | --- | --- | --- | --- | --- |
| 50 | 0.191 | 0.175 | 0.213 | −0.009 | −0.004 | 0.014 | 0.112 | 0.081 | 0.193 | 2.6% |
| 100 | 0.158 | 0.147 | 0.172 | −0.005 | −0.002 | 0.004 | 0.055 | 0.104 | 0.159 | 4.9% |
| 150 | 0.147 | 0.138 | 0.158 | −0.004 | −0.002 | 0.002 | 0.037 | 0.111 | 0.148 | 7.2% |
| 200 | 0.141 | 0.133 | 0.151 | −0.003 | −0.002 | 0.002 | 0.028 | 0.114 | 0.142 | 9.5% |
| 300 | 0.135 | 0.128 | 0.142 | −0.003 | −0.002 | 0.002 | 0.019 | 0.116 | 0.135 | 14.0% |
| 400 | 0.131 | 0.124 | 0.136 | −0.002 | −0.001 | 0.003 | 0.014 | 0.116 | 0.130 | 18.6% |
| 500 | 0.128 | 0.122 | 0.132 | −0.002 | −0.001 | 0.004 | 0.011 | 0.116 | 0.127 | 23.2% |
| 600 | 0.126 | 0.120 | 0.129 | −0.002 | −0.001 | 0.005 | 0.009 | 0.115 | 0.125 | 27.7% |
| 750 | 0.124 | 0.117 | 0.124 | −0.002 | −0.001 | 0.006 | 0.008 | 0.114 | 0.122 | 34.2% |
| 900 | 0.122 | 0.116 | 0.121 | −0.002 | −0.001 | 0.008 | 0.006 | 0.113 | 0.119 | 40.5% |

At 300 K the principal values are 0.127, 0.134 and 0.143, and the terms between branches give 86% of the mean. From 300 to 600 K the mean goes as T to the power −0.11, where particles with a classical heat capacity would give −1. The value at 50 K hangs on few modes, and is the least sure.

With the heat capacity C, the mean conductivity gives the diffusivity κ/C, which sets how fast a change of temperature spreads, and the effusivity √(κC), which sets how much heat a surface takes up.

| T (K) | κ (W/(m K)) | C (MJ/(m³ K)) | Diffusivity (mm²/s) | Effusivity (W √s/(m² K)) |
| --- | --- | --- | --- | --- |
| 100 | 0.159 | 0.954 | 0.167 | 390 |
| 300 | 0.135 | 1.07 | 0.126 | 380 |
| 600 | 0.125 | 1.08 | 0.115 | 370 |

#### Which phonons carry it

| Frequency (THz) | Particle conductivity at 300 K (mW/(m K)) |
| --- | --- |
| 0.00 to 0.45 | 11.6 |
| 0.45 to 0.89 | 3.4 |
| 0.89 to 1.34 | 1.1 |
| 1.34 to 1.78 | 0.9 |
| 1.78 to 2.23 | 0.8 |
| 2.23 to 2.67 | 0.3 |
| 2.67 to 3.12 | 0.1 |
| 3.12 to 3.56 | 0.0 |
| 3.56 to 4.01 | 0.0 |
| 4.01 to 4.45 | 0.0 |
| 4.45 to 4.90 | 0.0 |
| 4.90 to 5.34 | 0.0 |
| 5.34 to 5.79 | 0.0 |
| 5.79 to 6.23 | 0.0 |
| 6.23 to 6.68 | 0.0 |
| 6.68 to 7.12 | 0.0 |
| 7.12 to 7.57 | 0.0 |
| 7.57 to 8.01 | 0.1 |
| 8.01 to 8.46 | 0.0 |
| 8.46 to 8.90 | 0.2 |

| Mean free path up to (nm) | Share of the particle conductivity |
| --- | --- |
| 0.030 | 0.2% |
| 0.060 | 1.6% |
| 0.12 | 9.8% |
| 0.24 | 23.2% |
| 0.48 | 29.6% |
| 0.96 | 37.6% |
| 1.9 | 55.6% |
| 3.9 | 74.9% |
| 7.7 | 93.7% |

Walls a distance L apart add a rate of about v/L to each mode. This is the mean conductivity with them, taking the terms between branches as unchanged, beside that of an isotopically pure crystal.

| T (K) | Large crystal | L = 10 nm | L = 30 nm | L = 100 nm | L = 1,000 nm | No isotopes |
| --- | --- | --- | --- | --- | --- | --- |
| 100 | 0.159 | 0.140 | 0.149 | 0.155 | 0.159 | 0.160 |
| 300 | 0.135 | 0.132 | 0.133 | 0.134 | 0.135 | 0.135 |
| 600 | 0.125 | 0.124 | 0.124 | 0.125 | 0.125 | 0.125 |

#### Convergence

At 300 K, as means over directions in W/(m K):

| Run | Wave vectors | Range of the constants (Å) | As particles | Between branches | Total |
| --- | --- | --- | --- | --- | --- |
| Main | 180 | 7.01 | 0.019 | 0.116 | 0.135 |
| Coarser mesh | 64 | 7.01 | 0.015 | 0.117 | 0.133 |
| Coarser mesh and shorter range | 64 | 5.75 | 0.017 | 0.117 | 0.134 |

The bar below also uses the test against r²SCAN+rVV10 that was made for the thermal expansion, in which the potential's harmonic forces were 0.97 times DFT's, and its anharmonic ones 0.95 times.

The runs' differences give an error bar on the mean at 300 K. Where the finer mesh gives more, what a mesh misses is taken to go as its spacing. The particle part goes as the harmonic constants to the power 3.5, over the square of the cubic ones, and the coherence roughly as the root of the harmonic ones. Scaling each set to match DFT's forces gives the last two rows.

| Source | Arithmetic | Change (W/(m K)) |
| --- | --- | --- |
| Mesh, carried on to an endless one | (0.135 − 0.133)/(∛(180/64) − 1) | 0.005 |
| Range of the constants | 0.134 − 0.133 | 0.001 |
| The potential against DFT, in the particle part | 0.019 × (0.95²/0.97^3.5 − 1) | 0.000 |
| The potential against DFT, in the coherence | 0.116 × (1/√0.97 − 1) | 0.002 |

The root of the sum of their squares is 0.005 W/(m K).

A finite mesh misses the longest sound waves, and relaxation times treat collisions that keep the crystal momentum as if they resisted the flow. Both tend to make the value too low, and leaving out four-phonon scattering and defects makes it too high.

### The polymorph's values

| T (K) | Mean over directions (W/(m K)) | Share from coherence between branches | Spread among orderings |
| --- | --- | --- | --- |
| 100 | 0.202 | 51% | 0.014 |
| 200 | 0.164 | 70% | 0.0072 |
| 300 | 0.150 | 78% | 0.0050 |
| 600 | 0.134 | 88% | 0.0031 |
| 900 | 0.127 | 91% | 0.0026 |

At 300 K the mean is 0.150 ± 0.014 W/(m K). That bar is the mean's alone, and covers the mesh and the range of the third-order constants, and the potential's difference from DFT. It doesn't cover the harmonic supercell's size, four-phonon scattering, the shift of frequencies with temperature or defects, which may matter more.

At 300 K ordering F3-1 conducts 0.150, 0.143 and 0.162 W/(m K) along its conventional axes a, b and c. Half of its particle part comes from mean free paths under 4.2 nm, and grains of 30 nm would bring the average over the orderings down to 0.146 W/(m K).

The error bar is the weighted mean of the orderings' own, which are 0.015 for ordering F3-1 and 0.005 for ordering F3-3. The formula for the coherence counts beating within one layer, chain or molecular unit as flow, even where no force joins that unit to the next. So it can overstate the conductivity across weak bonds, and with it the mean, which the bar doesn't cover. In ordering F3-1 the modes' widths at 300 K average 11% of their frequencies, counting none as over 100%, and modes wider than their frequency hold 0.0% of the heat capacity. The theory takes the widths to be small, so the value is far rougher than its bar. In ordering F3-3 the modes' widths at 300 K average 14% of their frequencies, counting none as over 100%, and modes wider than their frequency hold 0.0% of the heat capacity. The theory takes the widths to be small, so the value is far rougher than its bar. In ordering F3-1 60% of the rms force at 600 K isn't harmonic, so its values at that temperature and above are rough. For Rb in ordering F3-1 59% of the rms force isn't harmonic at 300 K, so that element's motion is rough from there. In ordering F3-3 40% of the rms force at 300 K isn't harmonic, so its values at that temperature and above are rough. No separate long-range electric term is added to the phonons, so the splitting of longitudinal from transverse optical modes is missing at Γ and rough near it. The values are for a perfect crystal, and assume that the phase survives at each temperature.

The terms between branches here have Lorentzian lines, which overstate the pairs of modes that lie far apart in frequency. A rough test took the modes as damped oscillators instead, with 16 wave vectors, a small supercell and the widths found before. At 300 K it lowers the mean conductivity of ordering F3-3 by 6%, or 7% in the worst direction. So the values with Lorentzians are probably too high by about that much, which their bars don't cover.

Further known sources of error: the Lorentzian lines, which overstate the terms between branches; the mesh of k-points or wave vectors.

## Inelastic neutron scattering of polymorph F3

The phonons here are calculated in the learned interatomic potential that was used for the structure search.

A neutron that creates a phonon loses that phonon's energy, so the scattering at each momentum transfer Q maps the spectrum. For one mode of angular frequency ω and eigenvector e, the strength is |Σ b·exp(−Q·U·Q/2)·(Q·e)/√m|²·(n + 1)·ħ/(2ω). Σ runs over the primitive cell's N atoms, b is the natural element's coherent scattering length in pymatgen's table, U the atom's mean square displacement, m its mass and n the mode's occupation. The dynamical matrix is taken at Q with the atoms' positions in its phases, so e already holds the phase factor through which the atoms interfere. S(Q, E) is the sum of the strengths in an energy bin, averaged over the directions of Q, and divided by N and by the bin's width. Modes under 0.1 THz are left out.

Polymorph F3 is an ensemble of orderings. This covers ordering F3-1 (P1, 36 atoms) and ordering F3-3 (P1, 36 atoms), which stand for 90% and 10% of its weight at 300 K, each for itself and for any uncalculated orderings that are assigned to it.

### Ordering F3-1

The phonons are the learned potential's, from a supercell of 144 atoms. In each of 40 shells of Q, 0.25 1/Å thick, 100 vectors were drawn at random. The table gives S(Q, E) in thousandths of fm² per meV and atom, averaged over ranges of Q in 1/Å. Empty rows are skipped. Below the optical modes the scattering comes from few of the vectors, and is the least sure. Warming fills the low modes, but its thermal factor also weakens every one-phonon line, so the warm spectrum can lie under the cold one at high energies.

| Energy (meV) | 20 K, Q 0 to 2 | 20 K, Q 2 to 4 | 20 K, Q 4 to 6 | 20 K, Q 6 to 8 | 20 K, Q 8 to 10 | 300 K, Q 2 to 10 |
| --- | --- | --- | --- | --- | --- | --- |
| 0.0 to 1.0 | 2.9 | 37.4 | 147.6 | 230.4 | 263.0 | 471.9 |
| 1.0 to 1.9 | 15.1 | 126.7 | 296.4 | 520.8 | 764.8 | 869.4 |
| 1.9 to 2.9 | 28.9 | 219.2 | 559.3 | 953.8 | 1408.0 | 1203.1 |
| 2.9 to 3.9 | 35.5 | 276.8 | 704.1 | 1256.9 | 1838.5 | 1342.8 |
| 3.9 to 4.8 | 27.7 | 205.4 | 528.7 | 930.7 | 1356.2 | 896.8 |
| 4.8 to 5.8 | 23.8 | 174.6 | 433.7 | 775.8 | 1108.1 | 658.6 |
| 5.8 to 6.8 | 14.3 | 102.2 | 260.5 | 457.7 | 671.3 | 349.5 |
| 6.8 to 7.7 | 10.7 | 75.1 | 195.1 | 347.8 | 511.4 | 247.7 |
| 7.7 to 8.7 | 8.5 | 67.0 | 170.6 | 292.4 | 428.8 | 203.4 |
| 8.7 to 9.6 | 5.5 | 43.8 | 113.7 | 199.7 | 285.4 | 130.9 |
| 9.6 to 10.6 | 1.5 | 10.1 | 26.6 | 46.2 | 68.8 | 25.3 |
| 10.6 to 11.6 | 2.1 | 13.7 | 32.2 | 57.0 | 87.4 | 32.8 |
| 12.5 to 13.5 | 0.5 | 4.1 | 13.0 | 22.0 | 29.7 | 12.7 |
| 13.5 to 14.5 | 0.7 | 5.5 | 14.0 | 24.9 | 37.2 | 12.7 |
| 14.5 to 15.4 | 0.8 | 6.0 | 15.3 | 27.0 | 40.8 | 13.4 |
| 18.3 to 19.3 | 0.7 | 3.4 | 10.7 | 18.6 | 29.2 | 8.3 |
| 23.1 to 24.1 | 1.3 | 7.3 | 17.9 | 31.8 | 44.8 | 9.8 |
| 25.1 to 26.0 | 1.2 | 4.7 | 12.5 | 25.6 | 36.3 | 8.4 |
| 28.9 to 29.9 | 2.7 | 16.8 | 41.1 | 74.6 | 101.6 | 24.1 |
| 29.9 to 30.9 | 0.4 | 2.8 | 6.3 | 10.8 | 15.9 | 3.8 |
| 30.9 to 31.8 | 1.2 | 6.8 | 16.2 | 28.0 | 41.3 | 9.4 |
| 31.8 to 32.8 | 2.1 | 11.7 | 29.0 | 48.3 | 71.3 | 16.8 |
| 32.8 to 33.8 | 0.7 | 4.1 | 10.1 | 15.2 | 22.6 | 5.1 |
| 33.8 to 34.7 | 1.1 | 6.3 | 16.3 | 28.8 | 40.5 | 9.8 |
| 34.7 to 35.7 | 1.8 | 9.1 | 25.8 | 46.5 | 63.5 | 16.2 |
| 35.7 to 36.7 | 0.7 | 4.4 | 10.6 | 20.3 | 25.7 | 6.5 |
| 36.7 to 37.6 | 0.4 | 2.3 | 5.8 | 10.9 | 16.0 | 3.6 |

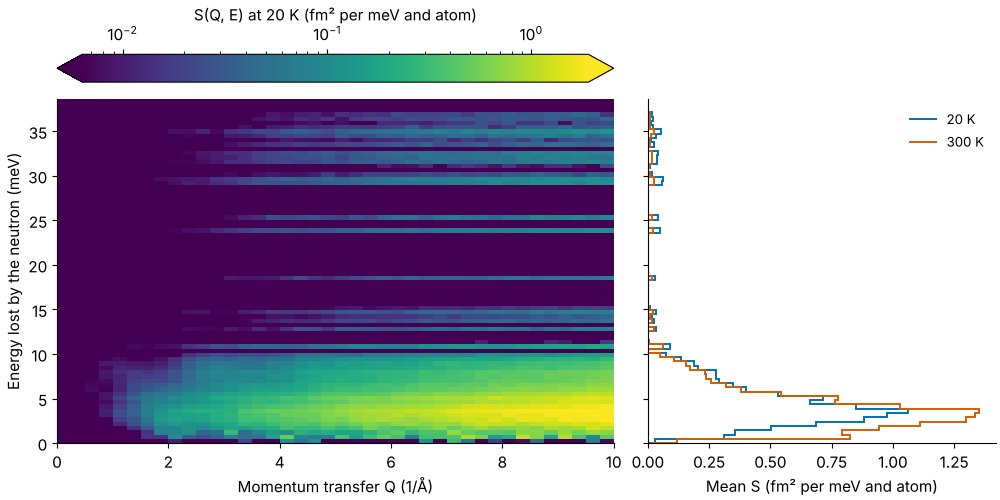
The coherent one-phonon scattering by a powder of ordering F3-1 at 20 K (left, on a logarithmic scale), and its mean over Q from 2 to 10 1/Å at two temperatures (right). The speckle comes from sampling 100 vectors in each shell of Q.

These are the peaks of the mean spectrum at 20 K. A peak is a bin, 0.48 meV wide, that stands over three combined standard errors above the dip between it and any higher one. The search starts after the first bin that lies wholly above 0.1 THz, and at most the ten highest are listed.

| Energy (meV) | THz | S (fm² per meV and atom) | Standard error of S over ten batches of directions |
| --- | --- | --- | --- |
| 3.6 | 0.87 | 1.0610 | ±0.0094 |
| 5.1 | 1.22 | 0.7146 | ±0.0066 |
| 10.9 | 2.62 | 0.0912 | ±0.0012 |
| 12.8 | 3.09 | 0.0344 | ±0.0012 |
| 14.7 | 3.56 | 0.0348 | ±0.0005 |
| 23.9 | 5.77 | 0.0509 | ±0.0009 |
| 25.3 | 6.12 | 0.0395 | ±0.0016 |
| 29.7 | 7.17 | 0.0599 | ±0.0010 |
| 32.6 | 7.87 | 0.0423 | ±0.0006 |
| 35.0 | 8.45 | 0.0536 | ±0.0018 |

### Ordering F3-3

The phonons are the learned potential's, from a supercell of 144 atoms. In each of 40 shells of Q, 0.25 1/Å thick, 100 vectors were drawn at random. The table gives S(Q, E) in thousandths of fm² per meV and atom, averaged over ranges of Q in 1/Å. Empty rows are skipped. Below the optical modes the scattering comes from few of the vectors, and is the least sure. Warming fills the low modes, but its thermal factor also weakens every one-phonon line, so the warm spectrum can lie under the cold one at high energies.

| Energy (meV) | 20 K, Q 0 to 2 | 20 K, Q 2 to 4 | 20 K, Q 4 to 6 | 20 K, Q 6 to 8 | 20 K, Q 8 to 10 | 300 K, Q 2 to 10 |
| --- | --- | --- | --- | --- | --- | --- |
| 0.0 to 1.0 | 5.8 | 43.3 | 192.3 | 257.5 | 381.4 | 562.2 |
| 1.0 to 1.9 | 14.5 | 133.1 | 310.6 | 530.6 | 806.5 | 871.6 |
| 1.9 to 2.9 | 29.7 | 224.4 | 580.2 | 1004.9 | 1473.9 | 1174.2 |
| 2.9 to 3.8 | 36.1 | 276.4 | 702.1 | 1239.5 | 1810.6 | 1287.3 |
| 3.8 to 4.8 | 26.0 | 202.0 | 515.0 | 907.0 | 1314.7 | 846.7 |
| 4.8 to 5.7 | 23.2 | 172.4 | 431.0 | 764.8 | 1095.5 | 640.5 |
| 5.7 to 6.7 | 14.0 | 98.7 | 252.6 | 445.2 | 663.1 | 343.5 |
| 6.7 to 7.6 | 10.6 | 79.9 | 201.0 | 362.1 | 509.3 | 258.4 |
| 7.6 to 8.6 | 7.6 | 58.3 | 152.3 | 267.5 | 391.9 | 186.0 |
| 8.6 to 9.6 | 6.0 | 47.1 | 121.3 | 211.1 | 307.2 | 139.3 |
| 9.6 to 10.5 | 2.0 | 14.1 | 34.7 | 62.2 | 94.0 | 37.3 |
| 10.5 to 11.5 | 3.2 | 19.8 | 48.8 | 84.1 | 127.1 | 52.0 |
| 11.5 to 12.4 | 0.5 | 3.4 | 8.3 | 14.6 | 23.1 | 9.2 |
| 12.4 to 13.4 | 0.5 | 4.1 | 13.2 | 22.2 | 29.8 | 12.4 |
| 13.4 to 14.3 | 0.4 | 3.5 | 8.9 | 16.1 | 22.3 | 7.7 |
| 14.3 to 15.3 | 1.1 | 8.4 | 21.1 | 37.1 | 57.1 | 18.0 |
| 18.2 to 19.1 | 0.7 | 3.4 | 10.9 | 18.5 | 29.6 | 8.0 |
| 22.0 to 22.9 | 0.8 | 4.3 | 10.5 | 18.5 | 26.4 | 5.2 |
| 22.9 to 23.9 | 0.6 | 3.3 | 8.1 | 14.4 | 19.6 | 4.1 |
| 24.8 to 25.8 | 1.3 | 4.8 | 12.7 | 25.8 | 36.6 | 8.1 |
| 28.7 to 29.6 | 2.0 | 12.3 | 29.6 | 53.4 | 72.4 | 16.9 |
| 29.6 to 30.6 | 1.2 | 7.5 | 18.2 | 32.5 | 45.3 | 10.4 |
| 30.6 to 31.5 | 1.1 | 6.2 | 14.9 | 24.9 | 37.4 | 8.3 |
| 31.5 to 32.5 | 2.2 | 12.6 | 30.9 | 51.7 | 76.1 | 17.2 |
| 32.5 to 33.5 | 0.0 | 0.2 | 0.5 | 1.4 | 1.7 | 0.3 |
| 33.5 to 34.4 | 1.1 | 6.0 | 14.6 | 23.8 | 34.5 | 7.4 |
| 34.4 to 35.4 | 2.4 | 12.2 | 33.6 | 60.3 | 84.3 | 20.6 |
| 35.4 to 36.3 | 0.9 | 5.7 | 14.8 | 26.8 | 32.0 | 8.3 |
| 36.3 to 37.3 | 0.4 | 2.5 | 5.9 | 11.0 | 16.9 | 3.5 |

These are the peaks of the mean spectrum at 20 K. A peak is a bin, 0.48 meV wide, that stands over three combined standard errors above the dip between it and any higher one. The search starts after the first bin that lies wholly above 0.1 THz, and at most the ten highest are listed.

| Energy (meV) | THz | S (fm² per meV and atom) | Standard error of S over ten batches of directions |
| --- | --- | --- | --- |
| 3.6 | 0.87 | 1.0167 | ±0.0055 |
| 5.0 | 1.21 | 0.7348 | ±0.0067 |
| 10.8 | 2.60 | 0.0799 | ±0.0011 |
| 14.6 | 3.52 | 0.0560 | ±0.0007 |
| 25.1 | 6.07 | 0.0399 | ±0.0016 |
| 29.4 | 7.11 | 0.0777 | ±0.0010 |
| 31.3 | 7.57 | 0.0417 | ±0.0003 |
| 32.3 | 7.80 | 0.0480 | ±0.0008 |
| 33.7 | 8.15 | 0.0381 | ±0.0009 |
| 34.6 | 8.38 | 0.0699 | ±0.0017 |

### Limits

As a test, six supercells were drawn from the harmonic phonons' own distribution of displacements, with zero-point motion. This is the rms force that the harmonic constants miss in them, as a share of the whole, at the first of 100, 300 and 600 K where it passes 40%. A large share need not shift an element's mean frequency much.

| T (K) | All atoms of ordering F3-1 | Mg | Rb | I | Hg | Tl |
| --- | --- | --- | --- | --- | --- | --- |
| 300 | 38% | 31% | 59% | 37% | 39% | 42% |
| 600 | 60% | 41% | 69% | 59% | 48% | 70% |

| T (K) | All atoms of ordering F3-3 | Mg | Rb | I | Hg | Tl |
| --- | --- | --- | --- | --- | --- | --- |
| 300 | 40% | 33% | 57% | 39% | 41% | 50% |

The bars cover the sampling alone. Incoherent scattering, absorption, scattering by several phonons and the modes' widths are left out, as is which Q and E an instrument can reach. In ordering F3-1 60% of the rms force at 600 K isn't harmonic, so its values at that temperature and above are rough. For Rb in ordering F3-1 59% of the rms force isn't harmonic at 300 K, so that element's motion is rough from there. In ordering F3-3 40% of the rms force at 300 K isn't harmonic, so its values at that temperature and above are rough. No separate long-range electric term is added to the phonons, so the splitting of longitudinal from transverse optical modes is missing at Γ and rough near it. Neutrons are strongly absorbed by natural Hg, and that absorption is left out.

## Powder patterns and thermal motion of polymorph F3

DFT here is VASP in r²SCAN+rVV10.

The phonons here are calculated in the learned interatomic potential that was used for the structure search.

A powder pattern is how a laboratory would recognise the phase. The lines' places follow from the cell by Bragg's law, λ = 2d sin θ, and their strengths from the structure factor F = Σ f·exp(−2π² g·U·g)·exp(2πi g·r), summed over the atoms. Here g is the reciprocal vector of length 1/d, r an atom's place, U its tensor of mean square displacements, and f its scattering strength. For X-rays f starts at the atomic number and falls with sin θ/λ, and for neutrons it's a fixed length, which doesn't grow with the atomic number. Both come from standard tables for neutral, natural atoms. The wavelength is set to λ = 1.5406 Å (copper Kα₁) throughout.

Polymorph F3 is an ensemble of orderings. Patterns were simulated for ordering F3-1 (P1, 36 atoms) and ordering F3-3 (P1, 36 atoms), which stand for 90% and 10% of its weight at 300 K, each for itself and for any uncalculated orderings that are assigned to it. The drawn pattern is their sum with those weights. Each is a periodic ordering, so disorder within a crystal isn't included.

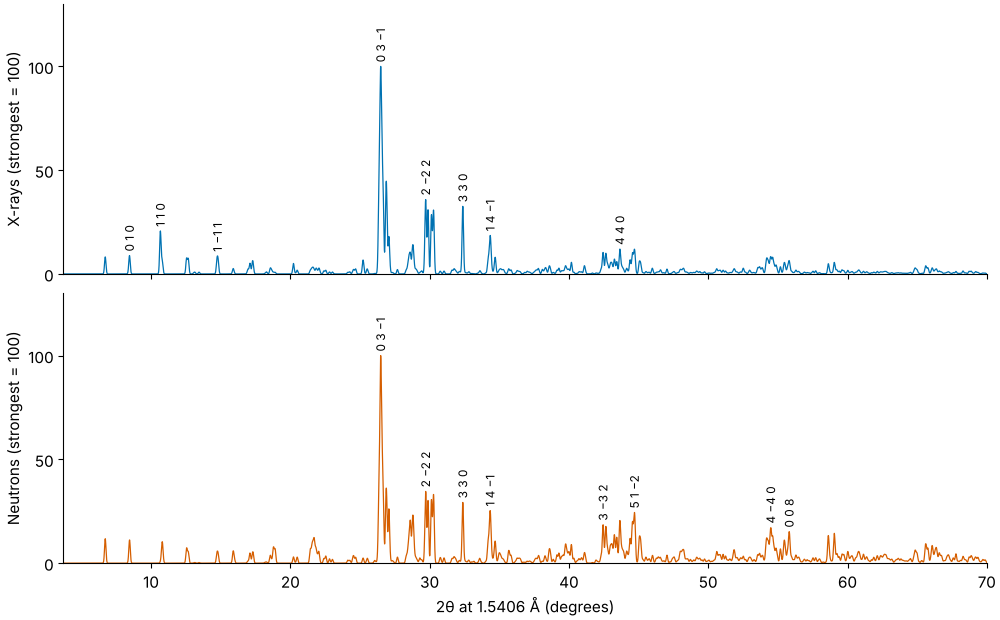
The calculated powder pattern of ordering F3-1 and ordering F3-3, added by their weights as separate crystallites, for X-rays (top) and neutrons (bottom). Lines are given a full width of 0.12°, and some strong peaks are labelled, in the conventional cell of ordering F3-1, by the reflection that adds the most at their top.

### Ordering F3-1

DFT's static cell, in P1, has a = 10.553, b = 10.570 and c = 12.930 Å, with α = 89.8°, β = 89.5° and γ = 76.8°. The thermal strain comes from the learned potential's phonons in twelve strained cells. To first order it is the elastic compliance times Σ E·γ/V, where E is a mode's energy with its zero-point part, γ its Grüneisen tensor and V the volume. At 300 K that gives 1.20%, 0.95% and 1.82% along a, b and c. The cell then has a = 10.681, b = 10.671 and c = 13.165 Å, with α = 89.8°, β = 89.3° and γ = 78.1°, which is 4.6% larger in volume. The fractional coordinates are left as DFT's.

#### Thermal motion

An atom of mass m has U = Σ E·e·e*/(m·ω²), averaged over the mesh's wave vectors and summed over the branches, where E is a mode's energy with its zero-point part and e the atom's part of its eigenvector. These come from the learned potential's harmonic phonons, on a mesh of 8×8×6. A finite mesh misses a little of the longest waves' motion. At 300 K the distinct sites have the following, in Å², with B = 8π²U for the mean.

| Element and Wyckoff letter | x | y | z | Least U | Middle | Greatest | Mean U | B |
| --- | --- | --- | --- | --- | --- | --- | --- | --- |
| Mg a | 0.9911 | 0.9892 | 0.7711 | 0.0213 | 0.0324 | 0.0368 | 0.0302 | 2.38 |
| Mg a | 0.9943 | 0.9859 | 0.2590 | 0.0212 | 0.0304 | 0.0329 | 0.0282 | 2.22 |
| Mg a | 0.4955 | 0.4797 | 0.7843 | 0.0218 | 0.0319 | 0.0367 | 0.0301 | 2.38 |
| Mg a | 0.4442 | 0.4296 | 0.1526 | 0.0209 | 0.0334 | 0.0460 | 0.0334 | 2.64 |
| Rb a | 0.7396 | 0.2414 | 0.5082 | 0.0383 | 0.0428 | 0.0801 | 0.0537 | 4.24 |
| Rb a | 0.2496 | 0.7228 | 0.5105 | 0.0304 | 0.0421 | 0.0954 | 0.0560 | 4.42 |
| I a | 0.0926 | 0.1022 | 0.9297 | 0.0295 | 0.0319 | 0.0349 | 0.0321 | 2.53 |
| I a | 0.5583 | 0.2082 | 0.2520 | 0.0266 | 0.0403 | 0.0433 | 0.0368 | 2.90 |
| I a | 0.4352 | 0.7425 | 0.7625 | 0.0251 | 0.0323 | 0.0345 | 0.0306 | 2.42 |
| I a | 0.8920 | 0.8820 | 0.4247 | 0.0235 | 0.0355 | 0.0517 | 0.0369 | 2.91 |
| I a | 0.0001 | 0.4801 | 0.5142 | 0.0227 | 0.0286 | 0.0625 | 0.0379 | 2.99 |
| I a | 0.9920 | 0.4968 | 0.0110 | 0.0223 | 0.0282 | 0.0356 | 0.0287 | 2.27 |
| I a | 0.4991 | 0.9929 | 0.5160 | 0.0235 | 0.0279 | 0.0694 | 0.0402 | 3.18 |
| I a | 0.4872 | 0.9715 | 0.0151 | 0.0220 | 0.0280 | 0.0351 | 0.0284 | 2.24 |
| I a | 0.2574 | 0.9226 | 0.2713 | 0.0240 | 0.0329 | 0.0505 | 0.0358 | 2.83 |
| I a | 0.7253 | 0.0498 | 0.7777 | 0.0241 | 0.0334 | 0.0517 | 0.0364 | 2.87 |
| I a | 0.2281 | 0.5352 | 0.2625 | 0.0252 | 0.0317 | 0.0415 | 0.0328 | 2.59 |
| I a | 0.7598 | 0.4246 | 0.7741 | 0.0239 | 0.0328 | 0.0425 | 0.0331 | 2.61 |
| I a | 0.9398 | 0.2499 | 0.2558 | 0.0239 | 0.0393 | 0.0555 | 0.0396 | 3.12 |
| I a | 0.3936 | 0.3779 | 0.6193 | 0.0260 | 0.0323 | 0.0405 | 0.0329 | 2.60 |
| I a | 0.6111 | 0.5787 | 0.0986 | 0.0231 | 0.0342 | 0.0479 | 0.0351 | 2.77 |
| I a | 0.0475 | 0.7249 | 0.7592 | 0.0254 | 0.0329 | 0.0372 | 0.0318 | 2.51 |
| I a | 0.3924 | 0.3602 | 0.9455 | 0.0271 | 0.0318 | 0.0439 | 0.0342 | 2.70 |
| I a | 0.5969 | 0.5853 | 0.4255 | 0.0290 | 0.0370 | 0.0384 | 0.0348 | 2.75 |
| I a | 0.8746 | 0.8926 | 0.0993 | 0.0225 | 0.0332 | 0.0406 | 0.0321 | 2.53 |
| I a | 0.0966 | 0.0875 | 0.6031 | 0.0239 | 0.0337 | 0.0529 | 0.0368 | 2.91 |
| Hg a | 0.3135 | 0.8177 | 0.0179 | 0.0218 | 0.0400 | 0.0484 | 0.0367 | 2.90 |
| Hg a | 0.1494 | 0.6684 | 0.0154 | 0.0217 | 0.0427 | 0.0448 | 0.0364 | 2.88 |
| Tl a | 0.5974 | 0.8638 | 0.2813 | 0.0346 | 0.0435 | 0.0446 | 0.0409 | 3.23 |
| Tl a | 0.3830 | 0.0848 | 0.7502 | 0.0353 | 0.0388 | 0.0431 | 0.0391 | 3.08 |
| Tl a | 0.8758 | 0.5863 | 0.2842 | 0.0348 | 0.0408 | 0.0443 | 0.0400 | 3.15 |
| Tl a | 0.0984 | 0.3737 | 0.7512 | 0.0338 | 0.0402 | 0.0445 | 0.0395 | 3.12 |
| Tl a | 0.7750 | 0.2249 | 0.0194 | 0.0414 | 0.0490 | 0.0917 | 0.0607 | 4.79 |
| Tl a | 0.7329 | 0.7217 | 0.6058 | 0.0287 | 0.0424 | 0.0629 | 0.0447 | 3.53 |
| Tl a | 0.7406 | 0.7371 | 0.8985 | 0.0326 | 0.0358 | 0.0486 | 0.0390 | 3.08 |
| Tl a | 0.2507 | 0.2312 | 0.3918 | 0.0356 | 0.0450 | 0.0643 | 0.0483 | 3.81 |

| T (K) | Mean U of Mg | Mean U of Rb | Mean U of I | Mean U of Hg | Mean U of Tl |
| --- | --- | --- | --- | --- | --- |
| 0 | 0.0043 | 0.0044 | 0.0027 | 0.0023 | 0.0026 |
| 100 | 0.0114 | 0.0187 | 0.0117 | 0.0124 | 0.0148 |
| 200 | 0.0207 | 0.0367 | 0.0230 | 0.0244 | 0.0294 |
| 300 | 0.0305 | 0.0549 | 0.0343 | 0.0366 | 0.0440 |
| 400 | 0.0403 | 0.0730 | 0.0457 | 0.0487 | 0.0586 |
| 600 | 0.0601 | 0.1095 | 0.0685 | 0.0730 | 0.0879 |
| 900 | 0.0899 | 0.1641 | 0.1028 | 0.1095 | 0.1318 |

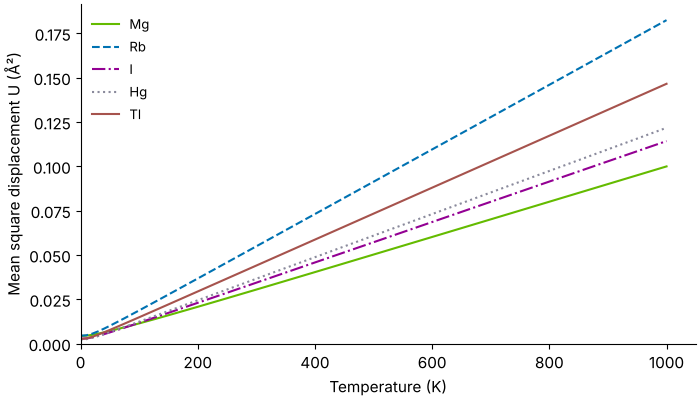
The harmonic mean square displacement along one direction in ordering F3-1, averaged over directions and over each element's atoms. What remains at 0 K is zero-point motion.

#### The strongest X-ray line, worked through

For 3 0 −1, d = 3.3581 Å, so 2θ = 26.52° and sin θ/λ = 0.1489 per Å. Each element's sum is over its atoms in the calculated cell of 36, and holds their phases and thermal factors.

| Element | f (electrons) | Sum, real part | Imaginary part |
| --- | --- | --- | --- |
| Mg | 9.51 | 0.250 | −0.076 |
| Rb | 31.72 | −0.155 | 0.023 |
| I | 45.78 | −10.097 | 2.559 |
| Hg | 72.30 | −0.028 | −0.052 |
| Tl | 72.99 | −5.180 | 2.885 |

Adding f times each sum gives |F| = 904.9 electrons. The line's strength is |F|² times the number of equivalent reflections, 2, times the Lorentz and polarisation factor (1 + cos²2θ)/(sin²θ·cos θ) = 35.2. Neutrons have the same form without the factor 1 + cos²2θ.

#### Lines

From 2θ = 3.1° to 70°, 736 distinct reflections reach 1% of the strongest for X-rays or for neutrons. These are the 150 strongest. Reflections that overlap are listed apart.

| h k l | d (Å) | 2θ (°) | Equivalents | X-ray F (electrons) | X-ray strength (strongest = 100) | Neutron F (fm) | Neutron strength (strongest = 100) |
| --- | --- | --- | --- | --- | --- | --- | --- |
| 0 0 1 | 13.1644 | 6.71 | 2 | 104.1 | 21.9 | 16.4 | 34.9 |
| 0 1 0 | 10.4427 | 8.46 | 2 | 124.6 | 19.7 | 19.3 | 30.3 |
| 1 1 0 | 8.2881 | 10.67 | 2 | 267.6 | 56.8 | 3.5 | 0.6 |
| 0 1 1 | 8.1882 | 10.80 | 2 | 103.7 | 8.3 | 15.2 | 11.7 |
| 0 1 −1 | 8.1743 | 10.81 | 2 | 96.6 | 7.2 | 18.1 | 16.4 |
| 1 1 1 | 7.0485 | 12.55 | 2 | 191.7 | 21.0 | 24.0 | 21.6 |
| 1 1 −1 | 6.9796 | 12.67 | 2 | 186.7 | 19.5 | 20.4 | 15.2 |
| 1 −1 1 | 6.0071 | 14.73 | 2 | 202.1 | 16.8 | 21.1 | 12.0 |
| −1 1 1 | 5.9752 | 14.81 | 2 | 204.8 | 17.1 | 21.6 | 12.5 |
| 0 1 2 | 5.5727 | 15.89 | 2 | 111.4 | 4.4 | 22.7 | 12.1 |
| 1 1 2 | 5.1820 | 17.10 | 2 | 216.9 | 14.3 | 27.2 | 15.0 |
| 1 1 −2 | 5.1273 | 17.28 | 2 | 209.5 | 13.1 | 22.6 | 10.2 |
| 1 2 0 | 5.1097 | 17.34 | 2 | 134.9 | 5.4 | 18.7 | 6.9 |
| 1 2 1 | 4.7757 | 18.56 | 2 | 157.4 | 6.4 | 22.8 | 9.0 |
| 1 −1 2 | 4.7207 | 18.78 | 2 | 85.0 | 1.8 | 34.5 | 20.1 |
| −1 1 2 | 4.6897 | 18.91 | 2 | 97.5 | 2.4 | 35.4 | 20.9 |
| 0 0 3 | 4.3881 | 20.22 | 2 | 259.8 | 14.5 | 25.2 | 9.3 |
| 2 −1 0 | 4.3307 | 20.49 | 2 | 154.9 | 5.0 | 23.4 | 7.8 |
| 2 2 0 | 4.1441 | 21.42 | 2 | 141.3 | 3.8 | 35.8 | 16.7 |
| 2 −1 1 | 4.1251 | 21.52 | 2 | 153.8 | 4.5 | 27.0 | 9.5 |
| 2 0 2 | 4.1169 | 21.57 | 2 | 101.2 | 1.9 | 31.4 | 12.7 |
| −1 2 1 | 4.1079 | 21.62 | 2 | 138.1 | 3.6 | 27.4 | 9.6 |
| 0 2 2 | 4.0941 | 21.69 | 2 | 112.3 | 2.3 | 32.6 | 13.6 |
| 0 2 −2 | 4.0871 | 21.73 | 2 | 102.0 | 1.9 | 37.6 | 18.0 |
| 2 0 −2 | 4.0692 | 21.82 | 2 | 116.0 | 2.5 | 35.7 | 16.0 |
| 1 0 −3 | 4.0288 | 22.05 | 2 | 183.7 | 6.1 | 34.1 | 14.3 |
| 2 2 1 | 3.9652 | 22.40 | 2 | 150.1 | 3.9 | 23.4 | 6.6 |
| 2 2 −1 | 3.9406 | 22.55 | 2 | 167.9 | 4.8 | 29.4 | 10.2 |
| 1 1 3 | 3.8957 | 22.81 | 2 | 129.5 | 2.8 | 24.1 | 6.7 |
| 1 −2 2 | 3.6226 | 24.55 | 2 | 175.0 | 4.4 | 28.1 | 7.9 |
| −2 1 2 | 3.6027 | 24.69 | 2 | 215.5 | 6.6 | 29.7 | 8.8 |
| 3 1 0 | 3.5299 | 25.21 | 2 | 229.8 | 7.2 | 18.1 | 3.1 |
| 1 3 0 | 3.5271 | 25.23 | 2 | 240.3 | 7.8 | 17.7 | 3.0 |
| 3 0 1 | 3.3781 | 26.36 | 2 | 784.8 | 76.2 | 87.4 | 67.0 |
| 0 3 1 | 3.3667 | 26.45 | 2 | 811.1 | 80.8 | 90.0 | 70.5 |
| 2 −2 0 | 3.3641 | 26.47 | 2 | 526.2 | 33.9 | 90.8 | 71.7 |
| 0 3 −1 | 3.3638 | 26.48 | 2 | 880.3 | 95.0 | 104.2 | 94.4 |
| 3 0 −1 | 3.3581 | 26.52 | 2 | 904.9 | 100.0 | 105.9 | 97.1 |
| 2 1 3 | 3.3508 | 26.58 | 2 | 874.9 | 93.0 | 105.6 | 96.2 |
| 1 2 3 | 3.3415 | 26.66 | 2 | 816.0 | 80.5 | 97.3 | 81.2 |
| 1 2 −3 | 3.3166 | 26.86 | 2 | 777.3 | 71.8 | 86.4 | 63.1 |
| 2 1 −3 | 3.3094 | 26.92 | 2 | 774.4 | 71.0 | 86.7 | 63.2 |
| 0 0 4 | 3.2911 | 27.07 | 2 | 656.5 | 50.4 | 98.8 | 81.2 |
| 1 0 4 | 3.1500 | 28.31 | 2 | 212.9 | 4.8 | 35.0 | 9.4 |
| 0 1 4 | 3.1405 | 28.40 | 2 | 150.7 | 2.4 | 28.2 | 6.0 |
| 3 1 2 | 3.1274 | 28.52 | 2 | 400.2 | 16.8 | 57.2 | 24.6 |
| 3 −1 0 | 3.1181 | 28.60 | 2 | 119.3 | 1.5 | 39.8 | 11.8 |
| 1 3 2 | 3.1164 | 28.62 | 2 | 404.7 | 17.0 | 58.4 | 25.5 |
| 1 −3 0 | 3.1161 | 28.62 | 2 | 142.1 | 2.1 | 43.0 | 13.8 |
| 1 3 −2 | 3.1013 | 28.76 | 2 | 470.3 | 22.7 | 74.4 | 41.0 |
| 3 1 −2 | 3.0944 | 28.83 | 2 | 461.3 | 21.8 | 72.9 | 39.3 |
| 1 −2 3 | 3.0871 | 28.90 | 2 | 229.8 | 5.4 | 36.2 | 9.6 |
| 2 −2 2 | 3.0036 | 29.72 | 2 | 990.6 | 94.1 | 119.7 | 100.0 |
| −2 2 2 | 2.9876 | 29.88 | 2 | 985.0 | 91.9 | 119.4 | 98.4 |
| 1 −1 4 | 2.9641 | 30.13 | 2 | 940.4 | 82.3 | 119.4 | 96.9 |
| −1 1 4 | 2.9487 | 30.29 | 2 | 938.6 | 81.1 | 119.2 | 95.6 |
| 3 3 0 | 2.7627 | 32.38 | 2 | 1044.8 | 87.0 | 119.5 | 84.8 |
| 4 1 1 | 2.6206 | 34.19 | 2 | 431.1 | 13.2 | 62.0 | 20.6 |
| 1 4 1 | 2.6144 | 34.27 | 2 | 381.7 | 10.3 | 49.8 | 13.3 |
| 3 2 3 | 2.6111 | 34.32 | 2 | 350.5 | 8.6 | 49.9 | 13.3 |
| 1 4 −1 | 2.6095 | 34.34 | 2 | 470.9 | 15.6 | 64.8 | 22.4 |
| 4 1 −1 | 2.6077 | 34.36 | 2 | 408.5 | 11.7 | 56.5 | 17.0 |
| 2 3 3 | 2.6064 | 34.38 | 2 | 455.9 | 14.5 | 58.2 | 18.0 |
| 2 −3 1 | 2.6061 | 34.38 | 2 | 254.5 | 4.5 | 36.3 | 7.0 |
| 2 2 4 | 2.5910 | 34.59 | 2 | 199.6 | 2.8 | 37.5 | 7.4 |
| 2 3 −3 | 2.5841 | 34.69 | 2 | 410.0 | 11.5 | 57.1 | 17.0 |
| 3 2 −3 | 2.5810 | 34.73 | 2 | 420.0 | 12.1 | 56.4 | 16.6 |
| 2 2 −4 | 2.5637 | 34.97 | 2 | 190.0 | 2.4 | 37.6 | 7.3 |
| 4 2 1 | 2.5155 | 35.66 | 2 | 246.0 | 3.9 | 48.2 | 11.5 |
| 2 4 1 | 2.5116 | 35.72 | 2 | 202.9 | 2.6 | 41.7 | 8.6 |
| 1 4 2 | 2.4743 | 36.28 | 2 | 243.6 | 3.7 | 36.0 | 6.2 |
| 3 3 3 | 2.3495 | 38.28 | 2 | 200.5 | 2.2 | 39.1 | 6.7 |
| 3 4 0 | 2.3318 | 38.58 | 2 | 253.4 | 3.5 | 44.5 | 8.5 |
| 3 3 −3 | 2.3265 | 38.67 | 2 | 267.8 | 3.9 | 49.9 | 10.7 |
| 3 4 1 | 2.2999 | 39.14 | 2 | 282.1 | 4.2 | 50.7 | 10.8 |
| 3 −1 4 | 2.2751 | 39.58 | 2 | 258.9 | 3.4 | 50.1 | 10.3 |
| 1 −3 4 | 2.2650 | 39.76 | 2 | 307.4 | 4.8 | 59.2 | 14.3 |
| −1 3 4 | 2.2605 | 39.85 | 2 | 277.0 | 3.9 | 53.1 | 11.5 |
| −3 1 4 | 2.2521 | 40.00 | 2 | 296.0 | 4.4 | 56.5 | 12.9 |
| 3 −3 0 | 2.2427 | 40.18 | 2 | 533.0 | 14.1 | 72.5 | 21.1 |
| 3 4 2 | 2.2047 | 40.90 | 2 | 216.9 | 2.2 | 39.5 | 6.0 |
| 0 0 6 | 2.1941 | 41.11 | 2 | 453.1 | 9.7 | 54.5 | 11.4 |
| 4 −1 3 | 2.1290 | 42.42 | 2 | 474.3 | 9.9 | 66.7 | 16.2 |
| 3 −3 2 | 2.1272 | 42.46 | 2 | 595.4 | 15.6 | 101.7 | 37.5 |
| −3 3 2 | 2.1186 | 42.64 | 2 | 590.7 | 15.2 | 100.8 | 36.6 |
| −1 4 3 | 2.1172 | 42.67 | 2 | 444.3 | 8.6 | 61.2 | 13.5 |
| 3 0 5 | 2.1127 | 42.77 | 2 | 442.7 | 8.5 | 60.4 | 13.1 |
| −4 1 3 | 2.1099 | 42.83 | 2 | 350.0 | 5.3 | 41.5 | 6.2 |
| 0 3 5 | 2.1016 | 43.00 | 2 | 473.9 | 9.6 | 64.2 | 14.6 |
| 0 3 −5 | 2.0981 | 43.08 | 2 | 479.3 | 9.8 | 68.8 | 16.7 |
| 1 −1 6 | 2.0900 | 43.25 | 2 | 537.1 | 12.1 | 91.3 | 29.3 |
| 3 0 −5 | 2.0885 | 43.29 | 2 | 468.5 | 9.2 | 65.0 | 14.8 |
| −1 1 6 | 2.0819 | 43.43 | 2 | 547.7 | 12.5 | 93.1 | 30.2 |
| 4 4 0 | 2.0720 | 43.65 | 2 | 775.2 | 24.8 | 111.3 | 42.8 |
| 4 3 3 | 2.0699 | 43.70 | 2 | 329.6 | 4.5 | 55.9 | 10.8 |
| 5 1 2 | 2.0392 | 44.39 | 2 | 655.3 | 17.1 | 96.8 | 31.5 |
| 1 5 2 | 2.0326 | 44.54 | 2 | 589.5 | 13.7 | 88.3 | 26.0 |
| 4 2 4 | 2.0313 | 44.57 | 2 | 546.2 | 11.7 | 85.9 | 24.6 |
| 1 5 −2 | 2.0275 | 44.66 | 2 | 544.5 | 11.6 | 88.8 | 26.2 |
| 2 4 4 | 2.0256 | 44.70 | 2 | 540.5 | 11.4 | 84.9 | 23.9 |
| 5 1 −2 | 2.0242 | 44.73 | 2 | 567.6 | 12.6 | 92.6 | 28.4 |
| 2 4 −4 | 2.0108 | 45.05 | 2 | 552.7 | 11.7 | 89.3 | 26.1 |
| 4 2 −4 | 2.0067 | 45.15 | 2 | 553.3 | 11.7 | 89.2 | 25.9 |
| 2 2 −6 | 1.9304 | 47.04 | 2 | 384.6 | 5.2 | 48.8 | 7.2 |
| 2 5 3 | 1.8942 | 47.99 | 2 | 250.7 | 2.1 | 45.6 | 6.1 |
| 1 −5 2 | 1.8891 | 48.13 | 2 | 213.4 | 1.5 | 46.5 | 6.3 |
| 2 5 −3 | 1.8846 | 48.25 | 2 | 285.7 | 2.7 | 46.2 | 6.2 |
| 5 1 4 | 1.8021 | 50.61 | 2 | 337.7 | 3.4 | 56.7 | 8.6 |
| 1 5 4 | 1.7941 | 50.85 | 2 | 368.1 | 4.0 | 60.2 | 9.6 |
| 1 5 −4 | 1.7871 | 51.07 | 2 | 375.6 | 4.1 | 63.6 | 10.7 |
| 5 1 −4 | 1.7815 | 51.24 | 2 | 353.4 | 3.6 | 61.5 | 9.9 |
| 0 6 0 | 1.7405 | 52.54 | 2 | 431.6 | 5.0 | 51.1 | 6.6 |
| 6 2 2 | 1.7102 | 53.54 | 2 | 434.2 | 4.9 | 54.1 | 7.2 |
| 2 6 2 | 1.7059 | 53.69 | 2 | 446.9 | 5.2 | 58.2 | 8.2 |
| 6 3 1 | 1.6929 | 54.13 | 2 | 374.9 | 3.6 | 53.6 | 6.9 |
| 5 4 3 | 1.6921 | 54.16 | 2 | 366.7 | 3.4 | 54.5 | 7.1 |
| 4 5 3 | 1.6907 | 54.21 | 2 | 392.0 | 3.9 | 58.2 | 8.1 |
| 3 6 −1 | 1.6875 | 54.32 | 2 | 424.3 | 4.5 | 64.3 | 9.9 |
| 6 3 −1 | 1.6875 | 54.32 | 2 | 391.7 | 3.9 | 60.5 | 8.8 |
| 5 −2 3 | 1.6839 | 54.44 | 2 | 575.9 | 8.3 | 83.7 | 16.7 |
| 4 −4 0 | 1.6821 | 54.51 | 2 | 658.3 | 10.8 | 117.8 | 33.0 |
| 2 −5 3 | 1.6788 | 54.62 | 2 | 640.7 | 10.2 | 89.9 | 19.2 |
| −2 5 3 | 1.6757 | 54.73 | 2 | 581.2 | 8.3 | 81.9 | 15.9 |
| −5 2 3 | 1.6723 | 54.85 | 2 | 634.3 | 9.9 | 89.4 | 18.8 |
| 3 0 7 | 1.6633 | 55.18 | 2 | 596.6 | 8.6 | 87.0 | 17.7 |
| 0 3 7 | 1.6558 | 55.45 | 2 | 553.9 | 7.4 | 81.5 | 15.4 |
| 0 3 −7 | 1.6534 | 55.54 | 2 | 523.9 | 6.6 | 73.3 | 12.4 |
| 3 0 −7 | 1.6467 | 55.78 | 2 | 519.3 | 6.4 | 73.4 | 12.3 |
| 0 0 8 | 1.6455 | 55.82 | 2 | 637.0 | 9.6 | 114.1 | 29.8 |
| 1 −1 8 | 1.6009 | 57.52 | 2 | 361.1 | 2.9 | 52.8 | 6.1 |
| 3 −3 6 | 1.5736 | 58.62 | 2 | 789.7 | 13.2 | 133.4 | 37.7 |
| −3 3 6 | 1.5632 | 59.04 | 2 | 784.5 | 12.8 | 133.2 | 37.2 |
| 2 −6 0 | 1.5581 | 59.26 | 2 | 286.4 | 1.7 | 56.4 | 6.6 |
| 7 1 0 | 1.5226 | 60.78 | 2 | 355.5 | 2.5 | 60.8 | 7.4 |
| 1 7 0 | 1.5212 | 60.84 | 2 | 329.0 | 2.1 | 57.0 | 6.5 |
| 4 4 6 | 1.5147 | 61.13 | 2 | 352.1 | 2.4 | 62.9 | 7.9 |
| −3 6 1 | 1.4338 | 64.99 | 2 | 378.9 | 2.4 | 59.0 | 6.3 |
| 6 5 3 | 1.4225 | 65.57 | 2 | 458.5 | 3.5 | 69.1 | 8.6 |
| 7 4 1 | 1.4224 | 65.58 | 2 | 376.6 | 2.3 | 59.0 | 6.3 |
| 5 6 3 | 1.4216 | 65.62 | 2 | 421.8 | 2.9 | 65.8 | 7.8 |
| 4 7 1 | 1.4210 | 65.65 | 2 | 409.0 | 2.8 | 65.0 | 7.6 |
| 7 4 −1 | 1.4186 | 65.77 | 2 | 493.5 | 4.0 | 75.7 | 10.3 |
| 4 7 −1 | 1.4185 | 65.78 | 2 | 451.5 | 3.3 | 70.3 | 8.8 |
| 5 6 −3 | 1.4128 | 66.08 | 2 | 419.0 | 2.8 | 66.7 | 7.9 |
| 6 5 −3 | 1.4125 | 66.10 | 2 | 394.9 | 2.5 | 64.6 | 7.4 |
| 6 6 0 | 1.3814 | 67.79 | 2 | 439.0 | 3.0 | 84.7 | 12.3 |
| 6 0 6 | 1.3723 | 68.29 | 2 | 498.3 | 3.8 | 69.3 | 8.2 |
| 0 6 6 | 1.3647 | 68.73 | 2 | 450.2 | 3.0 | 60.2 | 6.1 |
| 0 6 −6 | 1.3624 | 68.86 | 2 | 429.9 | 2.8 | 62.3 | 6.5 |
| 6 0 −6 | 1.3564 | 69.21 | 2 | 428.1 | 2.7 | 62.5 | 6.5 |

### Ordering F3-3

DFT's static cell, in P1, has a = 10.575, b = 10.603 and c = 12.910 Å, with α = 89.8°, β = 89.7° and γ = 76.8°. The thermal strain comes from the learned potential's phonons in twelve strained cells. To first order it is the elastic compliance times Σ E·γ/V, where E is a mode's energy with its zero-point part, γ its Grüneisen tensor and V the volume. At 300 K that gives 1.13%, 0.95% and 1.72% along a, b and c. The cell then has a = 10.696, b = 10.705 and c = 13.132 Å, with α = 89.7°, β = 89.7° and γ = 78.5°, which is 4.6% larger in volume. The fractional coordinates are left as DFT's.

#### Thermal motion

An atom of mass m has U = Σ E·e·e*/(m·ω²), averaged over the mesh's wave vectors and summed over the branches, where E is a mode's energy with its zero-point part and e the atom's part of its eigenvector. These come from the learned potential's harmonic phonons, on a mesh of 8×8×6. A finite mesh misses a little of the longest waves' motion. At 300 K the distinct sites have the following, in Å², with B = 8π²U for the mean.

| Element and Wyckoff letter | x | y | z | Least U | Middle | Greatest | Mean U | B |
| --- | --- | --- | --- | --- | --- | --- | --- | --- |
| Mg a | 0.9923 | 0.9834 | 0.7718 | 0.0216 | 0.0324 | 0.0383 | 0.0308 | 2.43 |
| Mg a | 0.9931 | 0.9833 | 0.2603 | 0.0218 | 0.0327 | 0.0338 | 0.0294 | 2.32 |
| Mg a | 0.4916 | 0.4810 | 0.7861 | 0.0224 | 0.0329 | 0.0375 | 0.0310 | 2.44 |
| Mg a | 0.4418 | 0.4357 | 0.1559 | 0.0219 | 0.0338 | 0.0522 | 0.0360 | 2.84 |
| Rb a | 0.7388 | 0.2424 | 0.5092 | 0.0410 | 0.0449 | 0.0688 | 0.0516 | 4.07 |
| Rb a | 0.2467 | 0.2378 | 0.3935 | 0.0279 | 0.0303 | 0.0376 | 0.0319 | 2.52 |
| I a | 0.0907 | 0.1003 | 0.9304 | 0.0311 | 0.0331 | 0.0356 | 0.0333 | 2.63 |
| I a | 0.5569 | 0.2107 | 0.2503 | 0.0276 | 0.0353 | 0.0418 | 0.0349 | 2.75 |
| I a | 0.4368 | 0.7427 | 0.7627 | 0.0266 | 0.0305 | 0.0342 | 0.0304 | 2.40 |
| I a | 0.8915 | 0.8788 | 0.4254 | 0.0251 | 0.0370 | 0.0698 | 0.0440 | 3.47 |
| I a | 0.9831 | 0.4741 | 0.5172 | 0.0253 | 0.0256 | 0.0636 | 0.0382 | 3.01 |
| I a | 0.9934 | 0.4953 | 0.0134 | 0.0232 | 0.0301 | 0.0372 | 0.0302 | 2.38 |
| I a | 0.4946 | 0.9828 | 0.5178 | 0.0255 | 0.0262 | 0.0547 | 0.0355 | 2.80 |
| I a | 0.4868 | 0.9701 | 0.0137 | 0.0230 | 0.0292 | 0.0370 | 0.0298 | 2.35 |
| I a | 0.2567 | 0.9244 | 0.2692 | 0.0266 | 0.0297 | 0.0433 | 0.0332 | 2.62 |
| I a | 0.7265 | 0.0454 | 0.7753 | 0.0249 | 0.0346 | 0.0500 | 0.0365 | 2.88 |
| I a | 0.2286 | 0.5476 | 0.2671 | 0.0277 | 0.0314 | 0.0387 | 0.0326 | 2.57 |
| I a | 0.7557 | 0.4216 | 0.7784 | 0.0250 | 0.0332 | 0.0420 | 0.0334 | 2.63 |
| I a | 0.9336 | 0.2469 | 0.2531 | 0.0253 | 0.0357 | 0.0505 | 0.0372 | 2.94 |
| I a | 0.3892 | 0.3815 | 0.6202 | 0.0260 | 0.0352 | 0.0529 | 0.0380 | 3.00 |
| I a | 0.6120 | 0.5794 | 0.0991 | 0.0235 | 0.0377 | 0.0520 | 0.0377 | 2.98 |
| I a | 0.0501 | 0.7207 | 0.7564 | 0.0253 | 0.0360 | 0.0420 | 0.0345 | 2.72 |
| I a | 0.3897 | 0.3625 | 0.9483 | 0.0281 | 0.0362 | 0.0444 | 0.0362 | 2.86 |
| I a | 0.5911 | 0.5894 | 0.4245 | 0.0317 | 0.0346 | 0.0369 | 0.0344 | 2.72 |
| I a | 0.8745 | 0.8899 | 0.0991 | 0.0234 | 0.0334 | 0.0416 | 0.0328 | 2.59 |
| I a | 0.0972 | 0.0831 | 0.6049 | 0.0238 | 0.0365 | 0.0521 | 0.0375 | 2.96 |
| Hg a | 0.3122 | 0.8174 | 0.0155 | 0.0229 | 0.0400 | 0.0543 | 0.0390 | 3.08 |
| Hg a | 0.1487 | 0.6683 | 0.0130 | 0.0229 | 0.0440 | 0.0471 | 0.0380 | 3.00 |
| Tl a | 0.2892 | 0.7487 | 0.5040 | 0.0456 | 0.0591 | 0.1046 | 0.0698 | 5.51 |
| Tl a | 0.5996 | 0.8655 | 0.2785 | 0.0366 | 0.0446 | 0.0487 | 0.0433 | 3.42 |
| Tl a | 0.3819 | 0.0864 | 0.7531 | 0.0375 | 0.0426 | 0.0482 | 0.0428 | 3.38 |
| Tl a | 0.8793 | 0.5859 | 0.2844 | 0.0367 | 0.0433 | 0.0491 | 0.0430 | 3.40 |
| Tl a | 0.0948 | 0.3739 | 0.7517 | 0.0347 | 0.0425 | 0.0466 | 0.0413 | 3.26 |
| Tl a | 0.7697 | 0.2218 | 0.0184 | 0.0419 | 0.0461 | 0.0898 | 0.0593 | 4.68 |
| Tl a | 0.7362 | 0.7193 | 0.6085 | 0.0289 | 0.0454 | 0.0492 | 0.0412 | 3.25 |
| Tl a | 0.7432 | 0.7336 | 0.8981 | 0.0336 | 0.0373 | 0.0528 | 0.0412 | 3.26 |

| T (K) | Mean U of Mg | Mean U of Rb | Mean U of I | Mean U of Hg | Mean U of Tl |
| --- | --- | --- | --- | --- | --- |
| 0 | 0.0043 | 0.0038 | 0.0027 | 0.0023 | 0.0027 |
| 100 | 0.0118 | 0.0143 | 0.0119 | 0.0130 | 0.0161 |
| 200 | 0.0216 | 0.0280 | 0.0234 | 0.0257 | 0.0319 |
| 300 | 0.0318 | 0.0417 | 0.0350 | 0.0385 | 0.0477 |
| 400 | 0.0421 | 0.0556 | 0.0466 | 0.0513 | 0.0636 |
| 600 | 0.0628 | 0.0833 | 0.0699 | 0.0770 | 0.0953 |
| 900 | 0.0939 | 0.1248 | 0.1047 | 0.1154 | 0.1430 |

#### The strongest X-ray line, worked through

For 3 0 −1, d = 3.3724 Å, so 2θ = 26.41° and sin θ/λ = 0.1483 per Å. Each element's sum is over its atoms in the calculated cell of 36, and holds their phases and thermal factors.

| Element | f (electrons) | Sum, real part | Imaginary part |
| --- | --- | --- | --- |
| Mg | 9.52 | 0.184 | −0.066 |
| Rb | 31.74 | −0.785 | −0.102 |
| I | 45.82 | −9.923 | 3.028 |
| Hg | 72.35 | −0.038 | −0.060 |
| Tl | 73.05 | −5.157 | 2.828 |

Adding f times each sum gives |F| = 921.2 electrons. The line's strength is |F|² times the number of equivalent reflections, 2, times the Lorentz and polarisation factor (1 + cos²2θ)/(sin²θ·cos θ) = 35.5. Neutrons have the same form without the factor 1 + cos²2θ.

#### Lines

From 2θ = 3.1° to 70°, 705 distinct reflections reach 1% of the strongest for X-rays or for neutrons. These are the 150 strongest. Reflections that overlap are listed apart.

| h k l | d (Å) | 2θ (°) | Equivalents | X-ray F (electrons) | X-ray strength (strongest = 100) | Neutron F (fm) | Neutron strength (strongest = 100) |
| --- | --- | --- | --- | --- | --- | --- | --- |
| 0 0 1 | 13.1321 | 6.73 | 2 | 113.2 | 24.6 | 16.9 | 34.9 |
| 0 1 0 | 10.4905 | 8.42 | 2 | 221.3 | 59.9 | 24.0 | 45.1 |
| 1 1 0 | 8.2859 | 10.67 | 2 | 188.6 | 27.0 | 4.3 | 0.9 |
| 0 1 1 | 8.2121 | 10.76 | 2 | 84.5 | 5.3 | 12.4 | 7.4 |
| 1 0 1 | 8.2112 | 10.77 | 2 | 108.3 | 8.7 | 10.8 | 5.6 |
| 0 1 −1 | 8.1806 | 10.81 | 2 | 73.8 | 4.0 | 16.0 | 12.1 |
| 1 1 1 | 7.0294 | 12.58 | 2 | 125.4 | 8.5 | 21.8 | 16.8 |
| 1 1 −1 | 6.9859 | 12.66 | 2 | 164.8 | 14.6 | 20.7 | 14.9 |
| 1 −1 0 | 6.7709 | 13.06 | 2 | 153.0 | 11.8 | 8.6 | 2.4 |
| 1 −1 1 | 6.0194 | 14.70 | 2 | 137.7 | 7.5 | 17.9 | 8.3 |
| −1 1 1 | 6.0167 | 14.71 | 2 | 159.8 | 10.1 | 20.9 | 11.3 |
| 0 1 2 | 5.5756 | 15.88 | 2 | 145.6 | 7.2 | 23.2 | 12.0 |
| 1 1 2 | 5.1635 | 17.16 | 2 | 244.9 | 17.3 | 28.4 | 15.4 |
| 1 1 −2 | 5.1290 | 17.28 | 2 | 207.2 | 12.2 | 19.0 | 6.8 |
| 1 2 0 | 5.1163 | 17.32 | 2 | 156.0 | 6.9 | 20.6 | 8.0 |
| 1 2 1 | 4.7772 | 18.56 | 2 | 186.4 | 8.5 | 24.7 | 10.0 |
| 2 1 −1 | 4.7542 | 18.65 | 2 | 164.8 | 6.6 | 15.1 | 3.7 |
| 1 −1 2 | 4.7150 | 18.81 | 2 | 103.5 | 2.6 | 35.9 | 20.6 |
| −1 1 2 | 4.7124 | 18.82 | 2 | 99.1 | 2.3 | 35.9 | 20.6 |
| 0 0 3 | 4.3774 | 20.27 | 2 | 201.6 | 8.3 | 22.3 | 6.9 |
| 2 −1 0 | 4.3543 | 20.38 | 2 | 201.7 | 8.2 | 22.2 | 6.8 |
| 2 2 0 | 4.1429 | 21.43 | 2 | 126.0 | 2.9 | 34.3 | 14.6 |
| −1 2 1 | 4.1362 | 21.47 | 2 | 115.0 | 2.4 | 26.1 | 8.4 |
| 2 −1 1 | 4.1359 | 21.47 | 2 | 135.2 | 3.3 | 29.0 | 10.4 |
| 0 2 2 | 4.1060 | 21.63 | 2 | 103.2 | 1.9 | 32.6 | 12.9 |
| 2 0 2 | 4.1056 | 21.63 | 2 | 90.5 | 1.5 | 30.5 | 11.3 |
| 0 2 −2 | 4.0903 | 21.71 | 2 | 128.3 | 2.9 | 39.1 | 18.5 |
| 2 0 −2 | 4.0865 | 21.73 | 2 | 143.4 | 3.6 | 37.4 | 16.9 |
| 1 0 −3 | 4.0324 | 22.03 | 2 | 139.3 | 3.3 | 34.4 | 13.9 |
| 2 2 1 | 3.9588 | 22.44 | 2 | 161.6 | 4.3 | 24.3 | 6.7 |
| 2 2 −1 | 3.9432 | 22.53 | 2 | 148.6 | 3.6 | 25.5 | 7.3 |
| 1 1 −3 | 3.8595 | 23.03 | 2 | 190.9 | 5.7 | 25.8 | 7.2 |
| 1 −2 2 | 3.6278 | 24.52 | 2 | 181.1 | 4.5 | 30.2 | 8.7 |
| 1 3 0 | 3.5353 | 25.17 | 2 | 299.8 | 11.7 | 19.0 | 3.3 |
| 3 1 0 | 3.5325 | 25.19 | 2 | 292.3 | 11.1 | 20.7 | 3.9 |
| 2 −2 0 | 3.3855 | 26.30 | 2 | 528.1 | 33.1 | 91.0 | 69.2 |
| 0 3 1 | 3.3824 | 26.33 | 2 | 804.9 | 76.8 | 90.6 | 68.4 |
| 3 0 1 | 3.3804 | 26.34 | 2 | 739.4 | 64.8 | 84.5 | 59.4 |
| 0 3 −1 | 3.3758 | 26.38 | 2 | 849.5 | 85.2 | 102.2 | 86.7 |
| 3 0 −1 | 3.3724 | 26.41 | 2 | 921.2 | 100.0 | 109.8 | 100.0 |
| 1 2 3 | 3.3363 | 26.70 | 2 | 779.7 | 70.0 | 95.1 | 73.4 |
| 2 1 3 | 3.3361 | 26.70 | 2 | 866.4 | 86.4 | 107.3 | 93.4 |
| 1 2 −3 | 3.3160 | 26.86 | 2 | 784.1 | 69.9 | 88.7 | 63.1 |
| 2 1 −3 | 3.3145 | 26.88 | 2 | 707.9 | 56.9 | 80.8 | 52.3 |
| 0 0 4 | 3.2830 | 27.14 | 2 | 725.5 | 58.5 | 101.0 | 80.3 |
| 3 2 0 | 3.2187 | 27.69 | 2 | 254.9 | 6.9 | 32.0 | 7.7 |
| 1 0 4 | 3.1372 | 28.43 | 2 | 250.3 | 6.3 | 35.9 | 9.3 |
| 1 −3 0 | 3.1349 | 28.45 | 2 | 202.8 | 4.1 | 44.8 | 14.5 |
| 3 −1 0 | 3.1330 | 28.47 | 2 | 166.0 | 2.8 | 38.5 | 10.7 |
| 1 3 2 | 3.1200 | 28.59 | 2 | 440.1 | 19.3 | 60.4 | 26.0 |
| 3 1 2 | 3.1189 | 28.60 | 2 | 404.3 | 16.3 | 55.7 | 22.1 |
| 1 3 −2 | 3.1055 | 28.72 | 2 | 487.0 | 23.4 | 74.0 | 38.7 |
| 3 1 −2 | 3.1029 | 28.75 | 2 | 464.1 | 21.2 | 70.3 | 34.9 |
| 1 −2 3 | 3.0858 | 28.91 | 2 | 197.4 | 3.8 | 33.4 | 7.8 |
| 1 1 −4 | 3.0450 | 29.31 | 2 | 118.9 | 1.3 | 30.3 | 6.3 |
| 2 −2 2 | 3.0097 | 29.66 | 2 | 1001.2 | 92.3 | 118.3 | 93.0 |
| −2 2 2 | 3.0084 | 29.67 | 2 | 1020.3 | 95.7 | 120.4 | 96.3 |
| 1 −1 4 | 2.9547 | 30.22 | 2 | 952.8 | 80.3 | 120.9 | 93.7 |
| −1 1 4 | 2.9534 | 30.24 | 2 | 927.9 | 76.1 | 117.8 | 89.0 |
| 3 2 2 | 2.8979 | 30.83 | 2 | 204.9 | 3.6 | 35.3 | 7.7 |
| 3 2 −2 | 2.8824 | 31.00 | 2 | 185.8 | 2.9 | 34.2 | 7.2 |
| −3 1 2 | 2.8242 | 31.66 | 2 | 236.2 | 4.5 | 34.1 | 6.8 |
| 3 3 0 | 2.7620 | 32.39 | 2 | 1024.8 | 80.0 | 121.9 | 83.7 |
| 1 4 1 | 2.6216 | 34.17 | 2 | 320.5 | 7.0 | 44.0 | 9.9 |
| 4 1 1 | 2.6199 | 34.20 | 2 | 455.0 | 14.0 | 63.4 | 20.5 |
| −3 2 1 | 2.6180 | 34.22 | 2 | 243.7 | 4.0 | 34.7 | 6.1 |
| 1 4 −1 | 2.6163 | 34.25 | 2 | 472.3 | 15.1 | 66.7 | 22.6 |
| 4 1 −1 | 2.6139 | 34.28 | 2 | 321.1 | 6.9 | 46.6 | 11.0 |
| 2 3 3 | 2.6020 | 34.44 | 2 | 450.7 | 13.5 | 58.6 | 17.3 |
| 3 2 3 | 2.6016 | 34.45 | 2 | 290.5 | 5.6 | 44.2 | 9.8 |
| 2 3 −3 | 2.5857 | 34.66 | 2 | 321.8 | 6.8 | 47.6 | 11.2 |
| 3 2 −3 | 2.5847 | 34.68 | 2 | 453.5 | 13.5 | 60.8 | 18.4 |
| 2 2 4 | 2.5817 | 34.72 | 2 | 262.4 | 4.5 | 39.8 | 7.8 |
| 2 2 −4 | 2.5645 | 34.96 | 2 | 236.4 | 3.6 | 38.0 | 7.1 |
| 2 4 1 | 2.5139 | 35.69 | 2 | 199.2 | 2.4 | 39.0 | 7.2 |
| 4 2 1 | 2.5126 | 35.71 | 2 | 177.0 | 1.9 | 37.4 | 6.6 |
| 3 4 0 | 2.3324 | 38.57 | 2 | 294.9 | 4.5 | 49.6 | 10.1 |
| 3 3 −3 | 2.3286 | 38.63 | 2 | 220.8 | 2.5 | 42.9 | 7.5 |
| 3 4 1 | 2.2991 | 39.15 | 2 | 286.1 | 4.1 | 49.7 | 9.8 |
| 3 −1 4 | 2.2701 | 39.67 | 2 | 254.4 | 3.2 | 49.5 | 9.5 |
| −1 3 4 | 2.2696 | 39.68 | 2 | 282.0 | 3.9 | 53.3 | 11.0 |
| 1 −3 4 | 2.2649 | 39.77 | 2 | 298.2 | 4.3 | 58.0 | 13.0 |
| −3 1 4 | 2.2630 | 39.80 | 2 | 286.4 | 4.0 | 55.6 | 12.0 |
| 3 −3 0 | 2.2570 | 39.91 | 2 | 494.8 | 11.8 | 73.2 | 20.6 |
| 0 0 6 | 2.1887 | 41.21 | 2 | 415.5 | 7.7 | 53.0 | 10.2 |
| 3 −3 2 | 2.1348 | 42.30 | 2 | 640.9 | 17.4 | 104.4 | 37.8 |
| −3 3 2 | 2.1340 | 42.32 | 2 | 601.4 | 15.3 | 100.0 | 34.6 |
| −1 4 3 | 2.1286 | 42.43 | 2 | 436.8 | 8.0 | 62.8 | 13.6 |
| 4 −1 3 | 2.1284 | 42.44 | 2 | 495.0 | 10.3 | 70.7 | 17.2 |
| 1 −4 3 | 2.1241 | 42.53 | 2 | 354.3 | 5.2 | 42.6 | 6.2 |
| 3 0 5 | 2.1042 | 42.95 | 2 | 435.2 | 7.7 | 57.5 | 11.2 |
| 0 3 5 | 2.1040 | 42.95 | 2 | 491.3 | 9.9 | 64.9 | 14.2 |
| 0 3 −5 | 2.0961 | 43.12 | 2 | 467.8 | 8.9 | 64.9 | 14.1 |
| 5 2 0 | 2.0958 | 43.13 | 2 | 263.0 | 2.8 | 46.5 | 7.2 |
| 3 0 −5 | 2.0946 | 43.15 | 2 | 540.2 | 11.8 | 72.7 | 17.7 |
| 1 −1 6 | 2.0829 | 43.41 | 2 | 541.9 | 11.7 | 89.2 | 26.4 |
| −1 1 6 | 2.0822 | 43.42 | 2 | 563.7 | 12.7 | 92.3 | 28.2 |
| 4 4 0 | 2.0715 | 43.66 | 2 | 714.3 | 20.1 | 104.2 | 35.6 |
| 4 3 3 | 2.0638 | 43.83 | 2 | 309.7 | 3.7 | 51.6 | 8.7 |
| 1 5 2 | 2.0385 | 44.40 | 2 | 585.3 | 13.0 | 90.6 | 26.1 |
| 5 1 2 | 2.0374 | 44.43 | 2 | 657.0 | 16.4 | 100.6 | 32.2 |
| 1 5 −2 | 2.0325 | 44.54 | 2 | 540.5 | 11.0 | 90.1 | 25.7 |
| 5 1 −2 | 2.0306 | 44.59 | 2 | 616.5 | 14.3 | 100.7 | 32.0 |
| 2 4 4 | 2.0239 | 44.74 | 2 | 504.0 | 9.5 | 83.4 | 21.9 |
| 4 2 4 | 2.0236 | 44.75 | 2 | 526.7 | 10.3 | 87.4 | 24.0 |
| 2 4 −4 | 2.0119 | 45.02 | 2 | 535.2 | 10.5 | 91.9 | 26.2 |
| 4 2 −4 | 2.0107 | 45.05 | 2 | 550.4 | 11.1 | 93.7 | 27.3 |
| 4 4 −2 | 1.9716 | 46.00 | 2 | 199.7 | 1.4 | 45.2 | 6.1 |
| 1 −5 2 | 1.8966 | 47.93 | 2 | 236.5 | 1.8 | 48.3 | 6.5 |
| 1 5 4 | 1.7975 | 50.75 | 2 | 351.6 | 3.5 | 58.0 | 8.5 |
| 5 1 4 | 1.7970 | 50.77 | 2 | 333.3 | 3.1 | 57.6 | 8.4 |
| 1 5 −4 | 1.7893 | 51.00 | 2 | 353.5 | 3.5 | 61.1 | 9.4 |
| 5 1 −4 | 1.7877 | 51.05 | 2 | 325.3 | 2.9 | 57.7 | 8.4 |
| 2 6 2 | 1.7093 | 53.57 | 2 | 428.2 | 4.5 | 54.5 | 6.9 |
| 4 −4 0 | 1.6927 | 54.14 | 2 | 642.0 | 10.0 | 115.5 | 30.5 |
| 6 3 1 | 1.6916 | 54.18 | 2 | 414.9 | 4.2 | 59.3 | 8.0 |
| 3 6 −1 | 1.6899 | 54.24 | 2 | 453.8 | 5.0 | 70.7 | 11.4 |
| 6 3 −1 | 1.6888 | 54.27 | 2 | 361.8 | 3.1 | 59.6 | 8.1 |
| 4 5 3 | 1.6883 | 54.29 | 2 | 410.2 | 4.0 | 63.6 | 9.2 |
| −2 5 3 | 1.6865 | 54.35 | 2 | 567.1 | 7.7 | 84.4 | 16.1 |
| 5 −2 3 | 1.6864 | 54.36 | 2 | 522.6 | 6.5 | 78.0 | 13.8 |
| 2 −5 3 | 1.6844 | 54.43 | 2 | 614.2 | 9.0 | 87.6 | 17.4 |
| −5 2 3 | 1.6831 | 54.47 | 2 | 660.4 | 10.4 | 93.5 | 19.7 |
| 3 0 7 | 1.6561 | 55.44 | 2 | 596.4 | 8.2 | 89.5 | 17.6 |
| 0 3 7 | 1.6558 | 55.45 | 2 | 538.7 | 6.7 | 80.9 | 14.4 |
| 0 3 −7 | 1.6504 | 55.64 | 2 | 537.2 | 6.6 | 77.4 | 13.1 |
| 3 0 −7 | 1.6495 | 55.68 | 2 | 469.2 | 5.0 | 69.6 | 10.6 |
| 0 0 8 | 1.6415 | 55.97 | 2 | 637.6 | 9.1 | 113.2 | 27.7 |
| 3 −3 6 | 1.5717 | 58.70 | 2 | 801.7 | 12.9 | 132.6 | 35.3 |
| −3 3 6 | 1.5708 | 58.73 | 2 | 791.0 | 12.6 | 131.3 | 34.6 |
| 2 −6 0 | 1.5675 | 58.87 | 2 | 296.3 | 1.8 | 59.2 | 7.0 |
| 1 7 0 | 1.5268 | 60.60 | 2 | 296.9 | 1.7 | 57.3 | 6.3 |
| 7 1 0 | 1.5255 | 60.66 | 2 | 354.4 | 2.4 | 64.5 | 8.0 |
| 4 4 6 | 1.5097 | 61.36 | 2 | 318.3 | 1.8 | 61.6 | 7.1 |
| 4 4 −6 | 1.4993 | 61.83 | 2 | 315.8 | 1.8 | 57.6 | 6.2 |
| 6 −3 1 | 1.4430 | 64.53 | 2 | 410.7 | 2.8 | 62.6 | 6.9 |
| 7 −1 0 | 1.4427 | 64.54 | 2 | 414.2 | 2.8 | 59.4 | 6.2 |
| 4 7 1 | 1.4220 | 65.60 | 2 | 391.2 | 2.4 | 63.8 | 7.0 |
| 4 7 −1 | 1.4200 | 65.70 | 2 | 416.9 | 2.7 | 66.7 | 7.6 |
| 5 6 3 | 1.4198 | 65.72 | 2 | 380.3 | 2.3 | 62.0 | 6.5 |
| 6 5 3 | 1.4196 | 65.72 | 2 | 439.0 | 3.0 | 68.7 | 8.0 |
| 7 4 −1 | 1.4193 | 65.74 | 2 | 461.0 | 3.3 | 74.0 | 9.3 |
| 5 6 −3 | 1.4139 | 66.02 | 2 | 396.8 | 2.4 | 64.5 | 7.0 |
| 6 5 −3 | 1.4136 | 66.04 | 2 | 382.0 | 2.3 | 64.0 | 6.9 |
| 3 3 −8 | 1.4069 | 66.40 | 2 | 402.8 | 2.5 | 63.5 | 6.8 |
| 6 6 0 | 1.3810 | 67.81 | 2 | 418.3 | 2.6 | 82.5 | 11.1 |
| 0 6 6 | 1.3687 | 68.50 | 2 | 449.0 | 2.9 | 63.6 | 6.5 |
| 6 0 6 | 1.3685 | 68.51 | 2 | 500.2 | 3.6 | 73.4 | 8.7 |
| 0 6 −6 | 1.3634 | 68.80 | 2 | 425.1 | 2.6 | 63.7 | 6.5 |
| 6 0 −6 | 1.3622 | 68.87 | 2 | 470.0 | 3.1 | 70.3 | 7.9 |

### Limits

As a test, six supercells were drawn from the harmonic phonons' own distribution of displacements, with zero-point motion. This is the rms force that the harmonic constants miss in them, as a share of the whole, at the first of 100, 300 and 600 K where it passes 40%. A large share need not shift an element's mean frequency much.

| T (K) | All atoms of ordering F3-1 | Mg | Rb | I | Hg | Tl |
| --- | --- | --- | --- | --- | --- | --- |
| 300 | 38% | 31% | 59% | 37% | 39% | 42% |
| 600 | 60% | 41% | 69% | 59% | 48% | 70% |

| T (K) | All atoms of ordering F3-3 | Mg | Rb | I | Hg | Tl |
| --- | --- | --- | --- | --- | --- | --- |
| 300 | 40% | 33% | 57% | 39% | 41% | 50% |

Texture, absorption, anomalous scattering and diffuse scattering are left out. Each ordering is periodic, so lines that come only from its order would be weaker, broader or absent in a disordered sample. Neutrons are strongly absorbed by natural Hg, and that absorption is left out. In ordering F3-1 60% of the rms force at 600 K isn't harmonic, so its values at that temperature and above are rough. For Rb in ordering F3-1 59% of the rms force isn't harmonic at 300 K, so that element's motion is rough from there. In ordering F3-3 40% of the rms force at 300 K isn't harmonic, so its values at that temperature and above are rough. No separate long-range electric term is added to the phonons, so the splitting of longitudinal from transverse optical modes is missing at Γ and rough near it.

## Local structure and the atoms' vibrations of polymorph F3

The phonons here are calculated in the learned interatomic potential that was used for the structure search.

Total scattering and X-ray absorption fine structure see distances between atoms, blurred by vibration. Neighbours tend to move together, so the blur is less than their separate motions would give. For two atoms joined by the unit vector d, the mean square relative displacement is σ² = d·U₁·d + d·U₂·d − 2⟨(d·u₁)(d·u₂)⟩, where U is an atom's own mean square displacement and the last term is summed over all the phonons with their phases.

Polymorph F3 is an ensemble of orderings. This covers ordering F3-1 (P1, 36 atoms) and ordering F3-3 (P1, 36 atoms), which stand for 90% and 10% of its weight at 300 K, each for itself and for any uncalculated orderings that are assigned to it.

### Ordering F3-1

The phonons are the learned potential's, from a supercell of 144 atoms and a mesh of 8×8×6 wave vectors. Distances are those of its static structure, with no thermal expansion.

#### Near contacts

Each row is a set of contacts that symmetry makes equal, in the first shell of its two elements. Two elements are listed if their shortest distance is within 1.25 times the larger of their nearest-neighbour distances. A shell ends at the widest gap in their distances that begins within 1.35 times the shortest. σ² is in Å². The last column is the share of the two atoms' separate motion at 300 K that their moving together removes.

| Pair | Length (Å) | In the primitive cell | σ² at 20 K | σ² at 100 K | σ² at 200 K | σ² at 300 K | σ² at 450 K | σ² at 600 K | Correlation |
| --- | --- | --- | --- | --- | --- | --- | --- | --- | --- |
| Rb–Mg | 4.591 | 1 | 0.0079 | 0.0173 | 0.0319 | 0.0469 | 0.0698 | 0.0928 | 34% |
| Rb–Mg | 4.672 | 1 | 0.0074 | 0.0162 | 0.0296 | 0.0436 | 0.0648 | 0.0861 | 34% |
| Rb–Mg | 4.699 | 1 | 0.0086 | 0.0203 | 0.0378 | 0.0558 | 0.0831 | 0.1106 | 28% |
| Rb–Mg | 4.708 | 1 | 0.0084 | 0.0195 | 0.0361 | 0.0534 | 0.0795 | 0.1057 | 28% |
| Rb–Mg | 4.732 | 1 | 0.0079 | 0.0178 | 0.0329 | 0.0485 | 0.0722 | 0.0960 | 29% |
| Rb–Mg | 4.777 | 1 | 0.0081 | 0.0190 | 0.0354 | 0.0522 | 0.0777 | 0.1034 | 28% |
| Rb–Mg | 5.566 | 1 | 0.0092 | 0.0222 | 0.0415 | 0.0614 | 0.0916 | 0.1218 | 24% |
| Rb–Mg | 5.583 | 1 | 0.0084 | 0.0194 | 0.0361 | 0.0533 | 0.0794 | 0.1056 | 28% |
| Mg–I | 2.682 | 1 | 0.0031 | 0.0034 | 0.0046 | 0.0062 | 0.0088 | 0.0114 | 89% |
| Mg–I | 2.687 | 1 | 0.0032 | 0.0036 | 0.0048 | 0.0065 | 0.0092 | 0.0120 | 89% |
| Mg–I | 2.693 | 1 | 0.0032 | 0.0035 | 0.0048 | 0.0064 | 0.0091 | 0.0118 | 87% |
| Mg–I | 2.696 | 1 | 0.0033 | 0.0036 | 0.0049 | 0.0066 | 0.0094 | 0.0123 | 87% |
| Mg–I | 2.704 | 1 | 0.0033 | 0.0037 | 0.0051 | 0.0069 | 0.0098 | 0.0128 | 87% |
| Mg–I | 2.704 | 1 | 0.0033 | 0.0037 | 0.0051 | 0.0069 | 0.0097 | 0.0127 | 88% |
| Mg–I | 2.705 | 1 | 0.0033 | 0.0037 | 0.0051 | 0.0068 | 0.0097 | 0.0127 | 87% |
| Mg–I | 2.710 | 1 | 0.0033 | 0.0037 | 0.0050 | 0.0068 | 0.0096 | 0.0126 | 89% |
| Mg–I | 2.711 | 1 | 0.0033 | 0.0038 | 0.0052 | 0.0070 | 0.0100 | 0.0130 | 87% |
| Mg–I | 2.713 | 1 | 0.0034 | 0.0038 | 0.0053 | 0.0071 | 0.0102 | 0.0133 | 87% |
| Mg–I | 2.715 | 1 | 0.0035 | 0.0039 | 0.0053 | 0.0072 | 0.0103 | 0.0135 | 88% |
| Mg–I | 2.719 | 1 | 0.0034 | 0.0038 | 0.0053 | 0.0072 | 0.0103 | 0.0134 | 86% |
| Mg–I | 2.720 | 1 | 0.0034 | 0.0038 | 0.0053 | 0.0072 | 0.0102 | 0.0134 | 85% |
| Mg–I | 2.721 | 1 | 0.0035 | 0.0039 | 0.0054 | 0.0073 | 0.0104 | 0.0136 | 86% |
| Mg–I | 2.751 | 1 | 0.0035 | 0.0040 | 0.0056 | 0.0076 | 0.0109 | 0.0143 | 87% |
| Mg–I | 2.842 | 1 | 0.0046 | 0.0057 | 0.0089 | 0.0126 | 0.0183 | 0.0242 | 83% |
| Rb–I | 3.689 | 1 | 0.0051 | 0.0119 | 0.0227 | 0.0337 | 0.0503 | 0.0670 | 64% |
| Rb–I | 3.732 | 1 | 0.0054 | 0.0133 | 0.0254 | 0.0378 | 0.0565 | 0.0752 | 55% |
| Rb–I | 3.748 | 1 | 0.0059 | 0.0149 | 0.0287 | 0.0427 | 0.0638 | 0.0850 | 49% |
| Rb–I | 3.766 | 1 | 0.0055 | 0.0137 | 0.0262 | 0.0390 | 0.0583 | 0.0776 | 49% |
| Rb–I | 3.775 | 1 | 0.0056 | 0.0141 | 0.0271 | 0.0404 | 0.0603 | 0.0803 | 46% |
| Rb–I | 3.778 | 1 | 0.0061 | 0.0159 | 0.0306 | 0.0456 | 0.0682 | 0.0908 | 46% |
| Rb–I | 3.819 | 1 | 0.0064 | 0.0170 | 0.0328 | 0.0488 | 0.0730 | 0.0972 | 46% |
| Rb–I | 3.835 | 1 | 0.0069 | 0.0193 | 0.0373 | 0.0557 | 0.0833 | 0.1109 | 46% |
| Rb–I | 3.852 | 1 | 0.0066 | 0.0182 | 0.0353 | 0.0526 | 0.0787 | 0.1049 | 38% |
| Rb–I | 3.855 | 1 | 0.0068 | 0.0190 | 0.0368 | 0.0549 | 0.0822 | 0.1094 | 40% |
| Rb–I | 3.908 | 1 | 0.0074 | 0.0217 | 0.0423 | 0.0631 | 0.0945 | 0.1258 | 32% |
| Rb–I | 3.919 | 1 | 0.0074 | 0.0219 | 0.0426 | 0.0635 | 0.0951 | 0.1266 | 31% |
| Rb–I | 3.924 | 1 | 0.0071 | 0.0204 | 0.0397 | 0.0592 | 0.0886 | 0.1181 | 30% |
| Rb–I | 3.927 | 1 | 0.0075 | 0.0223 | 0.0434 | 0.0648 | 0.0970 | 0.1292 | 32% |
| Rb–I | 3.994 | 1 | 0.0079 | 0.0241 | 0.0470 | 0.0702 | 0.1051 | 0.1401 | 21% |
| Rb–I | 4.002 | 1 | 0.0084 | 0.0264 | 0.0516 | 0.0771 | 0.1155 | 0.1538 | 26% |
| Rb–I | 4.057 | 1 | 0.0135 | 0.0508 | 0.1003 | 0.1502 | 0.2251 | 0.3000 | 0% |
| Rb–I | 4.069 | 1 | 0.0142 | 0.0544 | 0.1076 | 0.1611 | 0.2414 | 0.3217 | −3% |
| Rb–I | 4.096 | 1 | 0.0138 | 0.0524 | 0.1037 | 0.1552 | 0.2326 | 0.3100 | −9% |
| Rb–I | 4.261 | 1 | 0.0169 | 0.0675 | 0.1339 | 0.2005 | 0.3006 | 0.4006 | −22% |
| Hg–I | 2.688 | 1 | 0.0014 | 0.0018 | 0.0030 | 0.0043 | 0.0063 | 0.0083 | 90% |
| Hg–I | 2.700 | 1 | 0.0014 | 0.0019 | 0.0032 | 0.0046 | 0.0067 | 0.0089 | 90% |
| Tl–I | 3.208 | 1 | 0.0030 | 0.0063 | 0.0119 | 0.0176 | 0.0263 | 0.0350 | 77% |
| Tl–I | 3.260 | 1 | 0.0035 | 0.0088 | 0.0169 | 0.0251 | 0.0376 | 0.0500 | 62% |
| Tl–I | 3.290 | 1 | 0.0035 | 0.0087 | 0.0166 | 0.0246 | 0.0368 | 0.0490 | 60% |
| Tl–I | 3.293 | 1 | 0.0037 | 0.0096 | 0.0184 | 0.0274 | 0.0409 | 0.0545 | 58% |
| Tl–I | 3.337 | 1 | 0.0038 | 0.0100 | 0.0193 | 0.0288 | 0.0430 | 0.0573 | 56% |
| Tl–I | 3.436 | 1 | 0.0044 | 0.0127 | 0.0246 | 0.0366 | 0.0548 | 0.0730 | 51% |
| Tl–I | 3.448 | 1 | 0.0038 | 0.0104 | 0.0200 | 0.0297 | 0.0444 | 0.0592 | 53% |
| Tl–I | 3.450 | 1 | 0.0045 | 0.0127 | 0.0247 | 0.0369 | 0.0551 | 0.0734 | 55% |
| Tl–I | 3.464 | 1 | 0.0037 | 0.0097 | 0.0187 | 0.0279 | 0.0417 | 0.0555 | 52% |
| Tl–I | 3.466 | 1 | 0.0038 | 0.0104 | 0.0201 | 0.0300 | 0.0448 | 0.0597 | 50% |
| Tl–I | 3.467 | 1 | 0.0046 | 0.0133 | 0.0258 | 0.0384 | 0.0575 | 0.0766 | 49% |
| Tl–I | 3.468 | 1 | 0.0037 | 0.0098 | 0.0189 | 0.0281 | 0.0420 | 0.0559 | 53% |
| Tl–I | 3.485 | 1 | 0.0037 | 0.0098 | 0.0189 | 0.0282 | 0.0422 | 0.0561 | 50% |
| Tl–I | 3.488 | 1 | 0.0057 | 0.0183 | 0.0359 | 0.0536 | 0.0803 | 0.1070 | 38% |
| Tl–I | 3.498 | 1 | 0.0039 | 0.0107 | 0.0206 | 0.0306 | 0.0458 | 0.0610 | 50% |
| Tl–I | 3.504 | 1 | 0.0060 | 0.0197 | 0.0387 | 0.0578 | 0.0866 | 0.1154 | 34% |
| Tl–I | 3.517 | 1 | 0.0046 | 0.0133 | 0.0258 | 0.0385 | 0.0576 | 0.0768 | 53% |
| Tl–I | 3.519 | 1 | 0.0052 | 0.0159 | 0.0310 | 0.0463 | 0.0694 | 0.0924 | 53% |
| Tl–I | 3.520 | 1 | 0.0039 | 0.0107 | 0.0206 | 0.0306 | 0.0458 | 0.0610 | 45% |
| Tl–I | 3.523 | 1 | 0.0047 | 0.0134 | 0.0261 | 0.0389 | 0.0582 | 0.0776 | 52% |
| Tl–I | 3.525 | 1 | 0.0043 | 0.0122 | 0.0236 | 0.0352 | 0.0527 | 0.0702 | 44% |
| Tl–I | 3.529 | 1 | 0.0042 | 0.0119 | 0.0231 | 0.0344 | 0.0514 | 0.0685 | 51% |
| Tl–I | 3.530 | 1 | 0.0054 | 0.0166 | 0.0324 | 0.0484 | 0.0725 | 0.0966 | 52% |
| Tl–I | 3.533 | 1 | 0.0047 | 0.0137 | 0.0267 | 0.0398 | 0.0596 | 0.0794 | 49% |
| Tl–I | 3.536 | 1 | 0.0045 | 0.0126 | 0.0243 | 0.0363 | 0.0543 | 0.0724 | 49% |
| Tl–I | 3.539 | 1 | 0.0044 | 0.0121 | 0.0234 | 0.0349 | 0.0523 | 0.0696 | 49% |
| Tl–I | 3.562 | 1 | 0.0051 | 0.0153 | 0.0298 | 0.0445 | 0.0667 | 0.0888 | 43% |
| Tl–I | 3.563 | 1 | 0.0060 | 0.0197 | 0.0387 | 0.0579 | 0.0867 | 0.1155 | 33% |
| Tl–I | 3.564 | 1 | 0.0051 | 0.0154 | 0.0301 | 0.0449 | 0.0672 | 0.0896 | 47% |
| Tl–I | 3.579 | 1 | 0.0046 | 0.0139 | 0.0271 | 0.0404 | 0.0604 | 0.0805 | 40% |
| Tl–I | 3.583 | 1 | 0.0048 | 0.0141 | 0.0275 | 0.0410 | 0.0614 | 0.0818 | 43% |
| Tl–I | 3.584 | 1 | 0.0045 | 0.0132 | 0.0256 | 0.0382 | 0.0572 | 0.0762 | 45% |
| Tl–I | 3.593 | 1 | 0.0056 | 0.0179 | 0.0351 | 0.0524 | 0.0784 | 0.1045 | 36% |
| Tl–I | 3.594 | 1 | 0.0049 | 0.0145 | 0.0282 | 0.0420 | 0.0629 | 0.0838 | 42% |
| Tl–I | 3.597 | 1 | 0.0047 | 0.0139 | 0.0271 | 0.0405 | 0.0605 | 0.0807 | 44% |
| Tl–I | 3.608 | 1 | 0.0044 | 0.0129 | 0.0251 | 0.0374 | 0.0559 | 0.0745 | 39% |
| Tl–I | 3.621 | 1 | 0.0067 | 0.0233 | 0.0459 | 0.0686 | 0.1027 | 0.1369 | 23% |
| Tl–I | 3.625 | 1 | 0.0052 | 0.0159 | 0.0310 | 0.0463 | 0.0693 | 0.0923 | 36% |
| Tl–I | 3.627 | 1 | 0.0050 | 0.0150 | 0.0293 | 0.0437 | 0.0654 | 0.0871 | 39% |
| Tl–I | 3.627 | 1 | 0.0049 | 0.0145 | 0.0282 | 0.0422 | 0.0631 | 0.0840 | 40% |
| Tl–I | 3.629 | 1 | 0.0052 | 0.0160 | 0.0311 | 0.0465 | 0.0696 | 0.0927 | 34% |
| Tl–I | 3.634 | 1 | 0.0066 | 0.0224 | 0.0441 | 0.0660 | 0.0988 | 0.1316 | 28% |
| Tl–I | 3.637 | 1 | 0.0053 | 0.0163 | 0.0319 | 0.0476 | 0.0713 | 0.0950 | 40% |
| Tl–I | 3.642 | 1 | 0.0051 | 0.0154 | 0.0300 | 0.0448 | 0.0670 | 0.0893 | 39% |
| Tl–I | 3.659 | 1 | 0.0053 | 0.0165 | 0.0322 | 0.0481 | 0.0721 | 0.0960 | 33% |
| Tl–I | 3.659 | 1 | 0.0065 | 0.0218 | 0.0429 | 0.0642 | 0.0961 | 0.1281 | 31% |
| Tl–I | 3.666 | 1 | 0.0057 | 0.0182 | 0.0357 | 0.0533 | 0.0798 | 0.1064 | 31% |
| Tl–I | 3.670 | 1 | 0.0049 | 0.0149 | 0.0290 | 0.0433 | 0.0648 | 0.0863 | 38% |
| Tl–I | 3.670 | 1 | 0.0070 | 0.0242 | 0.0477 | 0.0713 | 0.1069 | 0.1424 | 39% |
| Tl–I | 3.686 | 1 | 0.0052 | 0.0161 | 0.0315 | 0.0470 | 0.0703 | 0.0937 | 36% |
| Tl–I | 3.715 | 1 | 0.0063 | 0.0211 | 0.0414 | 0.0619 | 0.0928 | 0.1236 | 33% |
| Tl–I | 3.731 | 1 | 0.0061 | 0.0202 | 0.0396 | 0.0591 | 0.0885 | 0.1180 | 27% |
| Tl–I | 3.731 | 1 | 0.0054 | 0.0173 | 0.0338 | 0.0505 | 0.0756 | 0.1007 | 30% |
| Tl–I | 3.757 | 1 | 0.0070 | 0.0242 | 0.0477 | 0.0713 | 0.1068 | 0.1423 | 24% |
| Tl–I | 3.762 | 1 | 0.0058 | 0.0187 | 0.0366 | 0.0547 | 0.0819 | 0.1091 | 26% |
| Tl–I | 3.780 | 1 | 0.0065 | 0.0221 | 0.0434 | 0.0649 | 0.0972 | 0.1295 | 25% |
| Tl–I | 3.804 | 1 | 0.0059 | 0.0195 | 0.0383 | 0.0573 | 0.0858 | 0.1143 | 22% |
| Tl–I | 3.851 | 1 | 0.0087 | 0.0327 | 0.0647 | 0.0968 | 0.1450 | 0.1933 | 9% |
| Tl–I | 3.870 | 1 | 0.0061 | 0.0201 | 0.0394 | 0.0589 | 0.0882 | 0.1176 | 28% |
| Tl–I | 3.871 | 1 | 0.0056 | 0.0180 | 0.0352 | 0.0526 | 0.0788 | 0.1050 | 26% |
| Tl–I | 3.939 | 1 | 0.0062 | 0.0209 | 0.0411 | 0.0615 | 0.0920 | 0.1226 | 20% |
| Tl–I | 4.012 | 1 | 0.0069 | 0.0240 | 0.0473 | 0.0707 | 0.1059 | 0.1412 | 11% |
| Tl–I | 4.051 | 1 | 0.0091 | 0.0365 | 0.0723 | 0.1083 | 0.1623 | 0.2163 | 4% |
| Tl–I | 4.085 | 1 | 0.0079 | 0.0286 | 0.0565 | 0.0845 | 0.1267 | 0.1688 | 10% |
| Tl–I | 4.128 | 1 | 0.0077 | 0.0280 | 0.0552 | 0.0826 | 0.1238 | 0.1650 | 12% |
| Hg–Hg | 2.577 | 1 | 0.0010 | 0.0012 | 0.0019 | 0.0028 | 0.0040 | 0.0053 | 94% |
| Tl–Tl | 3.683 | 1 | 0.0042 | 0.0131 | 0.0256 | 0.0383 | 0.0573 | 0.0763 | 41% |
| Tl–Tl | 3.716 | 1 | 0.0042 | 0.0131 | 0.0256 | 0.0382 | 0.0572 | 0.0763 | 46% |
| Tl–Tl | 3.847 | 1 | 0.0047 | 0.0156 | 0.0307 | 0.0458 | 0.0686 | 0.0915 | 36% |

Where a shell is narrow, a measurement sees its thermal σ² and the static variance of its lengths added together. By kind, and split at any gap of over 0.2 Å, these are:

| Pair | Contacts in the primitive cell | Mean length (Å) | Static variance (Å²) | Thermal σ² at 20 K (Å²) | At 300 K | Range of lengths (Å) | Range of σ² at 300 K |
| --- | --- | --- | --- | --- | --- | --- | --- |
| Rb–Mg from 4.59 Å | 6 | 4.697 | 0.0033 | 0.0081 | 0.0501 | 4.591 to 4.777 | 0.0436 to 0.0558 |
| Rb–Mg from 5.57 Å | 2 | 5.575 | 0.0001 | 0.0088 | 0.0574 | 5.566 to 5.583 | 0.0533 to 0.0614 |
| Mg–I | 16 | 2.717 | 0.0013 | 0.0034 | 0.0073 | 2.682 to 2.842 | 0.0062 to 0.0126 |
| Rb–I | 20 | 3.900 | 0.0201 | 0.0082 | 0.0758 | 3.689 to 4.261 | 0.0337 to 0.2005 |
| Hg–I | 2 | 2.694 | 0.0000 | 0.0014 | 0.0044 | 2.688 to 2.700 | 0.0043 to 0.0046 |
| Tl–I | 65 | 3.612 | 0.0337 | 0.0052 | 0.0479 | 3.208 to 4.128 | 0.0176 to 0.1083 |
| Hg–Hg | 1 | 2.577 | 0.0000 | 0.0010 | 0.0028 | 2.577 to 2.577 | 0.0028 to 0.0028 |
| Tl–Tl | 3 | 3.749 | 0.0050 | 0.0044 | 0.0408 | 3.683 to 3.847 | 0.0382 to 0.0458 |

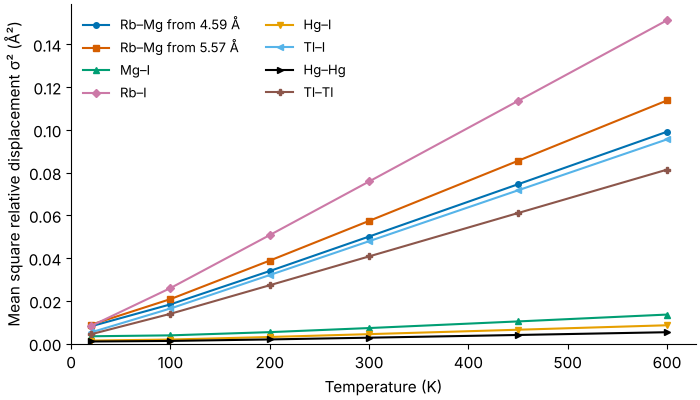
The mean σ² of each kind of near contact in ordering F3-1. A stiff bond has a small value that rises slowly.

#### Pair distribution

Every pair within 13.5 Å adds a Gaussian of variance σ² at its distance. With ρᵢⱼ(r) the pairs of two elements per Å and per atom, each counted from both of its atoms, ρ the atoms per Å³ and w an element's weight, G(r) = Σ wᵢ·wⱼ·ρᵢⱼ(r)/(⟨w⟩²·r) − 4πr·ρ. Here ρ = 1/37.915. For X-rays w is taken as the atomic number, and for neutrons it is the natural element's scattering length in pymatgen's table. At 300 K, in 1/Å²:

| r (Å) | X-rays | neutrons |
| --- | --- | --- |
| 1.20 | −0.40 | −0.40 |
| 1.30 | −0.43 | −0.43 |
| 1.40 | −0.46 | −0.46 |
| 1.50 | −0.50 | −0.50 |
| 1.60 | −0.53 | −0.53 |
| 1.70 | −0.56 | −0.56 |
| 1.80 | −0.60 | −0.60 |
| 1.90 | −0.63 | −0.63 |
| 2.00 | −0.66 | −0.66 |
| 2.10 | −0.70 | −0.70 |
| 2.20 | −0.73 | −0.73 |
| 2.30 | −0.76 | −0.76 |
| 2.40 | −0.79 | −0.79 |
| 2.50 | −0.69 | −0.56 |
| 2.60 | −0.28 | 0.28 |
| 2.70 | −0.22 | 0.50 |
| 2.80 | −0.65 | −0.26 |
| 2.90 | −0.87 | −0.80 |
| 3.00 | −0.81 | −0.83 |
| 3.10 | −0.56 | −0.64 |
| 3.20 | −0.12 | −0.29 |
| 3.30 | 0.47 | 0.19 |
| 3.40 | 1.06 | 0.67 |
| 3.50 | 1.46 | 1.02 |
| 3.60 | 1.52 | 1.09 |
| 3.70 | 1.26 | 0.92 |
| 3.80 | 0.89 | 0.63 |
| 3.90 | 0.62 | 0.41 |
| 4.00 | 0.56 | 0.33 |
| 4.10 | 0.60 | 0.36 |
| 4.20 | 0.59 | 0.43 |
| 4.30 | 0.50 | 0.49 |
| 4.40 | 0.41 | 0.58 |
| 4.50 | 0.36 | 0.67 |
| 4.60 | 0.31 | 0.65 |
| 4.70 | 0.19 | 0.49 |
| 4.80 | 0.00 | 0.21 |
| 4.90 | −0.23 | −0.12 |
| 5.00 | −0.47 | −0.41 |
| 5.10 | −0.66 | −0.62 |
| 5.20 | −0.77 | −0.71 |
| 5.30 | −0.89 | −0.81 |
| 5.40 | −1.08 | −1.01 |
| 5.50 | −1.17 | −1.10 |
| 5.60 | −1.16 | −1.11 |
| 5.70 | −1.09 | −1.04 |
| 5.80 | −0.97 | −0.89 |
| 5.90 | −0.82 | −0.66 |
| 6.00 | −0.64 | −0.40 |
| 6.10 | −0.45 | −0.15 |
| 6.20 | −0.24 | 0.07 |
| 6.30 | 0.04 | 0.28 |
| 6.40 | 0.40 | 0.51 |
| 6.50 | 0.82 | 0.77 |
| 6.60 | 1.22 | 1.02 |
| 6.70 | 1.49 | 1.19 |
| 6.80 | 1.57 | 1.21 |
| 6.90 | 1.43 | 1.07 |
| 7.00 | 1.14 | 0.81 |
| 7.10 | 0.78 | 0.50 |
| 7.20 | 0.44 | 0.21 |
| 7.30 | 0.14 | −0.04 |
| 7.40 | −0.10 | −0.23 |
| 7.50 | −0.28 | −0.35 |
| 7.60 | −0.44 | −0.43 |
| 7.70 | −0.56 | −0.48 |
| 7.80 | −0.66 | −0.51 |
| 7.90 | −0.72 | −0.52 |
| 8.00 | −0.72 | −0.50 |

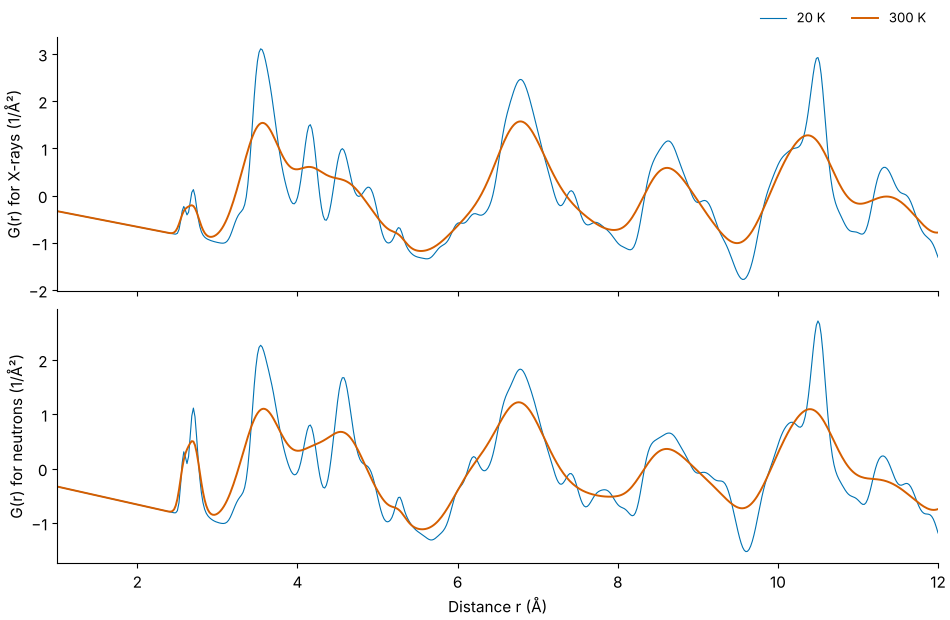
The reduced pair distribution function of ordering F3-1 at 20 and 300 K, weighted for X-rays and for neutrons. The peaks' widths come from harmonic vibration alone, with no instrument's blur.

#### Kinetic energies and isotopes

An atom's kinetic energy K is half of its share of every mode's energy, and its mean force constant is its mass times its mean square angular frequency. K exceeds the classical 3kT/2 by an amount that, when hot, goes as the force constant over the mass, so among one element's sites the stiffest draws the heavy isotopes most. Modes too soft to count elsewhere are given their classical energy here. For a nominal isotope one unit heavier than the element's mean mass m, whether or not it has one, ln β = (K/kT − 3/2)/(m + 1), to first order in the mass. For the first site below at 300 K that is (43.153/25.852 − 1.5)/(24.30 + 1) = 6.69×10⁻³. Between two phases at equilibrium the difference of their 1000 ln β is the vibrational part of the fractionation, per thousand. In the heaviest elements the nucleus's size matters more.

| Element | Atoms | Nearest neighbour (Å) | K at 20 K (meV) | K at 300 K | K at 600 K | Force constant (N/m) | 1000 ln β at 300 K | At 600 K |
| --- | --- | --- | --- | --- | --- | --- | --- | --- |
| Mg | 1 | 2.710 | 21.970 | 43.153 | 79.786 | 86 | 6.69 | 1.70 |
| Mg | 1 | 2.696 | 22.096 | 43.193 | 79.807 | 87 | 6.75 | 1.72 |
| Mg | 1 | 2.704 | 21.730 | 43.075 | 79.746 | 85 | 6.57 | 1.67 |
| Mg | 1 | 2.682 | 21.382 | 43.040 | 79.731 | 84 | 6.52 | 1.66 |
| Rb | 1 | 3.748 | 5.003 | 38.982 | 77.658 | 14 | 0.09 | 0.02 |
| Rb | 1 | 3.689 | 5.411 | 39.028 | 77.681 | 17 | 0.11 | 0.03 |
| I | 1 | 2.710 | 6.259 | 39.209 | 77.773 | 44 | 0.13 | 0.03 |
| I | 1 | 2.687 | 6.032 | 39.196 | 77.767 | 43 | 0.13 | 0.03 |
| I | 1 | 2.704 | 6.410 | 39.223 | 77.780 | 45 | 0.13 | 0.03 |
| I | 1 | 2.713 | 6.073 | 39.189 | 77.763 | 42 | 0.12 | 0.03 |
| I | 1 | 3.290 | 5.785 | 39.075 | 77.705 | 30 | 0.09 | 0.02 |
| I | 1 | 2.700 | 7.356 | 39.336 | 77.836 | 57 | 0.17 | 0.04 |
| I | 1 | 3.260 | 5.797 | 39.076 | 77.705 | 30 | 0.09 | 0.02 |
| I | 1 | 2.688 | 7.451 | 39.356 | 77.846 | 59 | 0.17 | 0.04 |
| I | 1 | 2.696 | 6.330 | 39.220 | 77.779 | 45 | 0.13 | 0.03 |
| I | 1 | 2.719 | 6.074 | 39.181 | 77.759 | 41 | 0.12 | 0.03 |
| I | 1 | 2.682 | 6.355 | 39.228 | 77.783 | 46 | 0.14 | 0.03 |
| I | 1 | 2.705 | 6.256 | 39.210 | 77.774 | 44 | 0.13 | 0.03 |
| I | 1 | 2.704 | 6.086 | 39.193 | 77.765 | 42 | 0.13 | 0.03 |
| I | 1 | 2.715 | 6.195 | 39.200 | 77.768 | 43 | 0.13 | 0.03 |
| I | 1 | 2.693 | 6.186 | 39.211 | 77.775 | 44 | 0.13 | 0.03 |
| I | 1 | 2.711 | 6.264 | 39.201 | 77.769 | 43 | 0.13 | 0.03 |
| I | 1 | 2.751 | 6.517 | 39.261 | 77.799 | 49 | 0.15 | 0.04 |
| I | 1 | 3.208 | 5.796 | 39.071 | 77.703 | 30 | 0.09 | 0.02 |
| I | 1 | 2.720 | 6.243 | 39.197 | 77.767 | 43 | 0.13 | 0.03 |
| I | 1 | 2.721 | 6.066 | 39.183 | 77.760 | 41 | 0.12 | 0.03 |
| Hg | 1 | 2.577 | 6.686 | 39.390 | 77.865 | 99 | 0.12 | 0.03 |
| Hg | 1 | 2.577 | 6.657 | 39.380 | 77.860 | 97 | 0.12 | 0.03 |
| Tl | 1 | 3.337 | 4.164 | 38.907 | 77.620 | 21 | 0.02 | 0.01 |
| Tl | 1 | 3.260 | 4.206 | 38.911 | 77.623 | 22 | 0.03 | 0.01 |
| Tl | 1 | 3.290 | 4.228 | 38.913 | 77.624 | 22 | 0.03 | 0.01 |
| Tl | 1 | 3.293 | 4.176 | 38.908 | 77.621 | 21 | 0.02 | 0.01 |
| Tl | 1 | 3.450 | 3.712 | 38.868 | 77.601 | 15 | 0.02 | 0.00 |
| Tl | 1 | 3.208 | 4.320 | 38.926 | 77.630 | 24 | 0.03 | 0.01 |
| Tl | 1 | 3.468 | 4.207 | 38.911 | 77.622 | 22 | 0.03 | 0.01 |
| Tl | 1 | 3.533 | 3.836 | 38.877 | 77.605 | 16 | 0.02 | 0.00 |

### Ordering F3-3

The phonons are the learned potential's, from a supercell of 144 atoms and a mesh of 8×8×6 wave vectors. Distances are those of its static structure, with no thermal expansion.

#### Near contacts

Each row is a set of contacts that symmetry makes equal, in the first shell of its two elements. Two elements are listed if their shortest distance is within 1.25 times the larger of their nearest-neighbour distances. A shell ends at the widest gap in their distances that begins within 1.35 times the shortest. σ² is in Å². The last column is the share of the two atoms' separate motion at 300 K that their moving together removes.

| Pair | Length (Å) | In the primitive cell | σ² at 20 K | σ² at 100 K | σ² at 200 K | σ² at 300 K | σ² at 450 K | σ² at 600 K | Correlation |
| --- | --- | --- | --- | --- | --- | --- | --- | --- | --- |
| Rb–Mg | 4.420 | 1 | 0.0061 | 0.0117 | 0.0207 | 0.0302 | 0.0448 | 0.0594 | 41% |
| Rb–Mg | 4.530 | 1 | 0.0067 | 0.0134 | 0.0241 | 0.0352 | 0.0523 | 0.0695 | 37% |
| Rb–Mg | 4.592 | 1 | 0.0081 | 0.0179 | 0.0330 | 0.0487 | 0.0724 | 0.0963 | 35% |
| Rb–Mg | 4.720 | 1 | 0.0088 | 0.0209 | 0.0391 | 0.0578 | 0.0862 | 0.1146 | 27% |
| Rb–Mg | 4.726 | 1 | 0.0086 | 0.0202 | 0.0377 | 0.0557 | 0.0830 | 0.1104 | 28% |
| Rb–Mg | 5.540 | 1 | 0.0095 | 0.0232 | 0.0436 | 0.0646 | 0.0963 | 0.1281 | 25% |
| Mg–I | 2.688 | 1 | 0.0032 | 0.0035 | 0.0048 | 0.0064 | 0.0091 | 0.0119 | 89% |
| Mg–I | 2.695 | 1 | 0.0033 | 0.0036 | 0.0049 | 0.0066 | 0.0094 | 0.0122 | 89% |
| Mg–I | 2.696 | 1 | 0.0032 | 0.0035 | 0.0048 | 0.0064 | 0.0091 | 0.0119 | 88% |
| Mg–I | 2.703 | 1 | 0.0033 | 0.0037 | 0.0050 | 0.0068 | 0.0096 | 0.0126 | 88% |
| Mg–I | 2.706 | 1 | 0.0033 | 0.0037 | 0.0051 | 0.0069 | 0.0098 | 0.0128 | 88% |
| Mg–I | 2.706 | 1 | 0.0033 | 0.0037 | 0.0051 | 0.0069 | 0.0098 | 0.0129 | 88% |
| Mg–I | 2.707 | 1 | 0.0034 | 0.0037 | 0.0051 | 0.0069 | 0.0099 | 0.0129 | 87% |
| Mg–I | 2.707 | 1 | 0.0034 | 0.0037 | 0.0051 | 0.0069 | 0.0098 | 0.0129 | 87% |
| Mg–I | 2.710 | 1 | 0.0034 | 0.0038 | 0.0052 | 0.0070 | 0.0100 | 0.0131 | 87% |
| Mg–I | 2.711 | 1 | 0.0034 | 0.0038 | 0.0052 | 0.0071 | 0.0101 | 0.0133 | 88% |
| Mg–I | 2.714 | 1 | 0.0033 | 0.0037 | 0.0051 | 0.0069 | 0.0098 | 0.0129 | 90% |
| Mg–I | 2.716 | 1 | 0.0034 | 0.0038 | 0.0053 | 0.0072 | 0.0102 | 0.0133 | 86% |
| Mg–I | 2.724 | 1 | 0.0035 | 0.0039 | 0.0054 | 0.0073 | 0.0105 | 0.0137 | 87% |
| Mg–I | 2.725 | 1 | 0.0034 | 0.0039 | 0.0054 | 0.0073 | 0.0104 | 0.0137 | 86% |
| Mg–I | 2.750 | 1 | 0.0035 | 0.0040 | 0.0056 | 0.0077 | 0.0110 | 0.0144 | 87% |
| Mg–I | 2.860 | 1 | 0.0048 | 0.0063 | 0.0099 | 0.0141 | 0.0207 | 0.0273 | 83% |
| Mg–Tl | 4.062 | 1 | 0.0064 | 0.0161 | 0.0300 | 0.0443 | 0.0659 | 0.0876 | 42% |
| Mg–Tl | 4.305 | 1 | 0.0063 | 0.0149 | 0.0274 | 0.0404 | 0.0601 | 0.0799 | 46% |
| Mg–Tl | 4.310 | 1 | 0.0067 | 0.0167 | 0.0311 | 0.0459 | 0.0683 | 0.0908 | 45% |
| Mg–Tl | 4.405 | 1 | 0.0060 | 0.0139 | 0.0255 | 0.0375 | 0.0557 | 0.0741 | 36% |
| Mg–Tl | 4.419 | 1 | 0.0062 | 0.0147 | 0.0272 | 0.0400 | 0.0595 | 0.0791 | 32% |
| Mg–Tl | 4.482 | 1 | 0.0065 | 0.0162 | 0.0301 | 0.0444 | 0.0660 | 0.0878 | 33% |
| Mg–Tl | 4.523 | 1 | 0.0065 | 0.0165 | 0.0307 | 0.0453 | 0.0674 | 0.0896 | 32% |
| Mg–Tl | 4.560 | 1 | 0.0074 | 0.0195 | 0.0367 | 0.0543 | 0.0809 | 0.1077 | 29% |
| Mg–Tl | 4.577 | 1 | 0.0064 | 0.0158 | 0.0294 | 0.0434 | 0.0646 | 0.0859 | 33% |
| Mg–Tl | 4.581 | 1 | 0.0064 | 0.0156 | 0.0288 | 0.0425 | 0.0633 | 0.0842 | 31% |
| Mg–Tl | 4.590 | 1 | 0.0064 | 0.0161 | 0.0299 | 0.0441 | 0.0657 | 0.0874 | 32% |
| Mg–Tl | 4.602 | 1 | 0.0066 | 0.0167 | 0.0310 | 0.0458 | 0.0683 | 0.0908 | 31% |
| Mg–Tl | 4.615 | 1 | 0.0068 | 0.0175 | 0.0328 | 0.0485 | 0.0722 | 0.0961 | 29% |
| Mg–Tl | 4.719 | 1 | 0.0075 | 0.0208 | 0.0392 | 0.0581 | 0.0866 | 0.1152 | 31% |
| Mg–Tl | 4.745 | 1 | 0.0083 | 0.0237 | 0.0452 | 0.0670 | 0.1000 | 0.1331 | 23% |
| Mg–Tl | 4.828 | 1 | 0.0070 | 0.0187 | 0.0352 | 0.0521 | 0.0777 | 0.1033 | 28% |
| Mg–Tl | 4.883 | 1 | 0.0096 | 0.0306 | 0.0590 | 0.0877 | 0.1311 | 0.1746 | 8% |
| Rb–I | 3.597 | 1 | 0.0043 | 0.0088 | 0.0164 | 0.0242 | 0.0361 | 0.0481 | 59% |
| Rb–I | 3.640 | 1 | 0.0046 | 0.0100 | 0.0188 | 0.0279 | 0.0416 | 0.0554 | 57% |
| Rb–I | 3.642 | 1 | 0.0045 | 0.0099 | 0.0187 | 0.0277 | 0.0413 | 0.0550 | 51% |
| Rb–I | 3.652 | 1 | 0.0045 | 0.0100 | 0.0190 | 0.0281 | 0.0419 | 0.0558 | 48% |
| Rb–I | 3.661 | 1 | 0.0046 | 0.0103 | 0.0195 | 0.0288 | 0.0431 | 0.0573 | 50% |
| Rb–I | 3.668 | 1 | 0.0049 | 0.0111 | 0.0210 | 0.0312 | 0.0466 | 0.0621 | 52% |
| Rb–I | 3.717 | 1 | 0.0053 | 0.0128 | 0.0245 | 0.0364 | 0.0544 | 0.0725 | 48% |
| Rb–I | 3.726 | 1 | 0.0052 | 0.0126 | 0.0240 | 0.0357 | 0.0534 | 0.0711 | 44% |
| Rb–I | 3.783 | 1 | 0.0063 | 0.0168 | 0.0323 | 0.0482 | 0.0721 | 0.0960 | 42% |
| Rb–I | 3.831 | 1 | 0.0064 | 0.0173 | 0.0334 | 0.0497 | 0.0744 | 0.0991 | 44% |
| Rb–I | 3.838 | 1 | 0.0070 | 0.0197 | 0.0383 | 0.0571 | 0.0855 | 0.1138 | 41% |
| Rb–I | 3.884 | 1 | 0.0070 | 0.0197 | 0.0382 | 0.0570 | 0.0852 | 0.1136 | 36% |
| Rb–I | 3.908 | 1 | 0.0097 | 0.0325 | 0.0637 | 0.0953 | 0.1427 | 0.1901 | 28% |
| Rb–I | 3.921 | 1 | 0.0072 | 0.0208 | 0.0405 | 0.0604 | 0.0905 | 0.1205 | 28% |
| Rb–I | 3.941 | 1 | 0.0081 | 0.0249 | 0.0486 | 0.0725 | 0.1086 | 0.1446 | 31% |
| Rb–I | 3.945 | 1 | 0.0080 | 0.0246 | 0.0481 | 0.0718 | 0.1074 | 0.1431 | 24% |
| Rb–I | 3.984 | 1 | 0.0078 | 0.0233 | 0.0454 | 0.0678 | 0.1015 | 0.1352 | 23% |
| Rb–I | 4.229 | 1 | 0.0125 | 0.0457 | 0.0901 | 0.1349 | 0.2021 | 0.2694 | −9% |
| Hg–I | 2.695 | 1 | 0.0014 | 0.0019 | 0.0031 | 0.0044 | 0.0065 | 0.0086 | 90% |
| Hg–I | 2.702 | 1 | 0.0014 | 0.0019 | 0.0032 | 0.0046 | 0.0067 | 0.0089 | 90% |
| Tl–I | 3.255 | 1 | 0.0032 | 0.0074 | 0.0141 | 0.0209 | 0.0313 | 0.0416 | 72% |
| Tl–I | 3.273 | 1 | 0.0034 | 0.0084 | 0.0160 | 0.0237 | 0.0355 | 0.0472 | 64% |
| Tl–I | 3.281 | 1 | 0.0036 | 0.0092 | 0.0177 | 0.0263 | 0.0393 | 0.0523 | 62% |
| Tl–I | 3.282 | 1 | 0.0037 | 0.0097 | 0.0186 | 0.0277 | 0.0414 | 0.0551 | 62% |
| Tl–I | 3.359 | 1 | 0.0039 | 0.0105 | 0.0203 | 0.0302 | 0.0452 | 0.0602 | 57% |
| Tl–I | 3.384 | 1 | 0.0043 | 0.0120 | 0.0232 | 0.0346 | 0.0518 | 0.0690 | 63% |
| Tl–I | 3.400 | 1 | 0.0043 | 0.0120 | 0.0233 | 0.0347 | 0.0520 | 0.0692 | 51% |
| Tl–I | 3.464 | 1 | 0.0038 | 0.0100 | 0.0193 | 0.0287 | 0.0429 | 0.0571 | 53% |
| Tl–I | 3.468 | 1 | 0.0046 | 0.0131 | 0.0255 | 0.0381 | 0.0569 | 0.0759 | 55% |
| Tl–I | 3.478 | 1 | 0.0038 | 0.0103 | 0.0198 | 0.0296 | 0.0442 | 0.0589 | 52% |
| Tl–I | 3.480 | 1 | 0.0043 | 0.0120 | 0.0232 | 0.0345 | 0.0517 | 0.0688 | 63% |
| Tl–I | 3.482 | 1 | 0.0047 | 0.0136 | 0.0264 | 0.0394 | 0.0590 | 0.0785 | 49% |
| Tl–I | 3.483 | 1 | 0.0039 | 0.0104 | 0.0201 | 0.0300 | 0.0448 | 0.0597 | 50% |
| Tl–I | 3.486 | 1 | 0.0048 | 0.0144 | 0.0281 | 0.0419 | 0.0627 | 0.0836 | 43% |
| Tl–I | 3.496 | 1 | 0.0042 | 0.0119 | 0.0231 | 0.0344 | 0.0515 | 0.0686 | 48% |
| Tl–I | 3.502 | 1 | 0.0047 | 0.0138 | 0.0268 | 0.0400 | 0.0599 | 0.0798 | 57% |
| Tl–I | 3.502 | 1 | 0.0038 | 0.0102 | 0.0196 | 0.0291 | 0.0436 | 0.0580 | 49% |
| Tl–I | 3.508 | 1 | 0.0041 | 0.0116 | 0.0224 | 0.0333 | 0.0498 | 0.0664 | 49% |
| Tl–I | 3.517 | 1 | 0.0052 | 0.0159 | 0.0311 | 0.0465 | 0.0696 | 0.0927 | 42% |
| Tl–I | 3.519 | 1 | 0.0042 | 0.0120 | 0.0233 | 0.0348 | 0.0520 | 0.0692 | 48% |
| Tl–I | 3.522 | 1 | 0.0048 | 0.0139 | 0.0271 | 0.0404 | 0.0605 | 0.0805 | 53% |
| Tl–I | 3.533 | 1 | 0.0052 | 0.0157 | 0.0307 | 0.0458 | 0.0685 | 0.0913 | 54% |
| Tl–I | 3.539 | 1 | 0.0044 | 0.0130 | 0.0252 | 0.0375 | 0.0561 | 0.0748 | 43% |
| Tl–I | 3.544 | 1 | 0.0045 | 0.0126 | 0.0244 | 0.0364 | 0.0544 | 0.0725 | 51% |
| Tl–I | 3.546 | 1 | 0.0050 | 0.0150 | 0.0292 | 0.0437 | 0.0653 | 0.0870 | 50% |
| Tl–I | 3.548 | 1 | 0.0046 | 0.0136 | 0.0265 | 0.0395 | 0.0591 | 0.0787 | 42% |
| Tl–I | 3.550 | 1 | 0.0045 | 0.0131 | 0.0254 | 0.0379 | 0.0567 | 0.0755 | 48% |
| Tl–I | 3.558 | 1 | 0.0051 | 0.0155 | 0.0303 | 0.0452 | 0.0676 | 0.0901 | 45% |
| Tl–I | 3.564 | 1 | 0.0050 | 0.0149 | 0.0290 | 0.0433 | 0.0648 | 0.0864 | 48% |
| Tl–I | 3.569 | 1 | 0.0047 | 0.0141 | 0.0274 | 0.0408 | 0.0611 | 0.0814 | 45% |
| Tl–I | 3.586 | 1 | 0.0048 | 0.0142 | 0.0277 | 0.0413 | 0.0618 | 0.0824 | 43% |
| Tl–I | 3.588 | 1 | 0.0050 | 0.0148 | 0.0289 | 0.0431 | 0.0646 | 0.0860 | 48% |
| Tl–I | 3.591 | 1 | 0.0046 | 0.0136 | 0.0263 | 0.0393 | 0.0588 | 0.0783 | 47% |
| Tl–I | 3.591 | 1 | 0.0049 | 0.0146 | 0.0285 | 0.0426 | 0.0637 | 0.0849 | 43% |
| Tl–I | 3.595 | 1 | 0.0106 | 0.0420 | 0.0831 | 0.1245 | 0.1866 | 0.2488 | 17% |
| Tl–I | 3.599 | 1 | 0.0048 | 0.0141 | 0.0274 | 0.0408 | 0.0611 | 0.0814 | 46% |
| Tl–I | 3.606 | 1 | 0.0048 | 0.0144 | 0.0280 | 0.0418 | 0.0626 | 0.0834 | 45% |
| Tl–I | 3.618 | 1 | 0.0054 | 0.0168 | 0.0329 | 0.0491 | 0.0736 | 0.0980 | 43% |
| Tl–I | 3.623 | 1 | 0.0061 | 0.0203 | 0.0399 | 0.0597 | 0.0894 | 0.1191 | 31% |
| Tl–I | 3.633 | 1 | 0.0053 | 0.0165 | 0.0322 | 0.0481 | 0.0720 | 0.0960 | 35% |
| Tl–I | 3.640 | 1 | 0.0061 | 0.0200 | 0.0392 | 0.0585 | 0.0877 | 0.1168 | 36% |
| Tl–I | 3.641 | 1 | 0.0049 | 0.0147 | 0.0287 | 0.0428 | 0.0640 | 0.0853 | 43% |
| Tl–I | 3.658 | 1 | 0.0050 | 0.0150 | 0.0293 | 0.0438 | 0.0655 | 0.0873 | 38% |
| Tl–I | 3.660 | 1 | 0.0065 | 0.0218 | 0.0428 | 0.0639 | 0.0958 | 0.1276 | 43% |
| Tl–I | 3.660 | 1 | 0.0055 | 0.0173 | 0.0339 | 0.0506 | 0.0758 | 0.1010 | 44% |
| Tl–I | 3.661 | 1 | 0.0062 | 0.0205 | 0.0401 | 0.0600 | 0.0898 | 0.1197 | 29% |
| Tl–I | 3.688 | 1 | 0.0057 | 0.0181 | 0.0354 | 0.0528 | 0.0791 | 0.1054 | 30% |
| Tl–I | 3.702 | 1 | 0.0054 | 0.0171 | 0.0335 | 0.0501 | 0.0750 | 0.0999 | 37% |
| Tl–I | 3.716 | 1 | 0.0055 | 0.0172 | 0.0337 | 0.0503 | 0.0754 | 0.1004 | 32% |
| Tl–I | 3.732 | 1 | 0.0062 | 0.0204 | 0.0401 | 0.0600 | 0.0898 | 0.1197 | 31% |
| Tl–I | 3.764 | 1 | 0.0066 | 0.0227 | 0.0446 | 0.0666 | 0.0998 | 0.1330 | 27% |
| Tl–I | 3.766 | 1 | 0.0063 | 0.0212 | 0.0416 | 0.0622 | 0.0932 | 0.1242 | 21% |
| Tl–I | 3.789 | 1 | 0.0077 | 0.0279 | 0.0551 | 0.0825 | 0.1235 | 0.1647 | 29% |
| Tl–I | 3.800 | 1 | 0.0063 | 0.0215 | 0.0422 | 0.0631 | 0.0944 | 0.1258 | 19% |
| Tl–I | 3.826 | 1 | 0.0058 | 0.0186 | 0.0364 | 0.0544 | 0.0814 | 0.1085 | 32% |
| Tl–I | 3.870 | 1 | 0.0107 | 0.0424 | 0.0840 | 0.1258 | 0.1886 | 0.2514 | 6% |
| Tl–I | 3.882 | 1 | 0.0068 | 0.0237 | 0.0467 | 0.0699 | 0.1047 | 0.1395 | 14% |
| Tl–I | 3.907 | 1 | 0.0085 | 0.0316 | 0.0624 | 0.0933 | 0.1399 | 0.1864 | 14% |
| Tl–I | 3.981 | 1 | 0.0065 | 0.0224 | 0.0440 | 0.0658 | 0.0986 | 0.1314 | 18% |
| Tl–I | 3.984 | 1 | 0.0070 | 0.0243 | 0.0479 | 0.0716 | 0.1072 | 0.1429 | 13% |
| Tl–I | 4.029 | 1 | 0.0077 | 0.0278 | 0.0549 | 0.0821 | 0.1231 | 0.1640 | 12% |
| Tl–I | 4.058 | 1 | 0.0072 | 0.0253 | 0.0499 | 0.0746 | 0.1118 | 0.1490 | 15% |
| Tl–I | 4.059 | 1 | 0.0109 | 0.0436 | 0.0863 | 0.1293 | 0.1938 | 0.2584 | 1% |
| Tl–I | 4.091 | 1 | 0.0081 | 0.0296 | 0.0584 | 0.0874 | 0.1309 | 0.1745 | 7% |
| Tl–I | 4.168 | 1 | 0.0092 | 0.0373 | 0.0739 | 0.1107 | 0.1659 | 0.2211 | 1% |
| Tl–I | 4.272 | 1 | 0.0103 | 0.0403 | 0.0797 | 0.1194 | 0.1789 | 0.2385 | −1% |
| Hg–Hg | 2.579 | 1 | 0.0010 | 0.0012 | 0.0020 | 0.0028 | 0.0041 | 0.0054 | 94% |
| Tl–Tl | 3.644 | 1 | 0.0040 | 0.0122 | 0.0238 | 0.0355 | 0.0531 | 0.0708 | 45% |
| Tl–Tl | 3.732 | 1 | 0.0044 | 0.0138 | 0.0270 | 0.0404 | 0.0604 | 0.0805 | 47% |
| Tl–Tl | 3.842 | 1 | 0.0049 | 0.0162 | 0.0318 | 0.0476 | 0.0713 | 0.0950 | 36% |

Where a shell is narrow, a measurement sees its thermal σ² and the static variance of its lengths added together. By kind, and split at any gap of over 0.2 Å, these are:

| Pair | Contacts in the primitive cell | Mean length (Å) | Static variance (Å²) | Thermal σ² at 20 K (Å²) | At 300 K | Range of lengths (Å) | Range of σ² at 300 K |
| --- | --- | --- | --- | --- | --- | --- | --- |
| Rb–Mg from 4.42 Å | 5 | 4.598 | 0.0135 | 0.0077 | 0.0455 | 4.420 to 4.726 | 0.0302 to 0.0578 |
| Rb–Mg from 5.54 Å | 1 | 5.540 | 0.0000 | 0.0095 | 0.0646 | 5.540 to 5.540 | 0.0646 to 0.0646 |
| Mg–I | 16 | 2.720 | 0.0015 | 0.0034 | 0.0074 | 2.688 to 2.860 | 0.0064 to 0.0141 |
| Mg–Tl from 4.06 Å | 1 | 4.062 | 0.0000 | 0.0064 | 0.0443 | 4.062 to 4.062 | 0.0443 to 0.0443 |
| Mg–Tl from 4.30 Å | 16 | 4.572 | 0.0262 | 0.0069 | 0.0498 | 4.305 to 4.883 | 0.0375 to 0.0877 |
| Rb–I from 3.60 Å | 17 | 3.785 | 0.0159 | 0.0062 | 0.0482 | 3.597 to 3.984 | 0.0242 to 0.0953 |
| Rb–I from 4.23 Å | 1 | 4.229 | 0.0000 | 0.0125 | 0.1349 | 4.229 to 4.229 | 0.1349 to 0.1349 |
| Hg–I | 2 | 2.699 | 0.0000 | 0.0014 | 0.0045 | 2.695 to 2.702 | 0.0044 to 0.0046 |
| Tl–I | 66 | 3.638 | 0.0466 | 0.0056 | 0.0529 | 3.255 to 4.272 | 0.0209 to 0.1293 |
| Hg–Hg | 1 | 2.579 | 0.0000 | 0.0010 | 0.0028 | 2.579 to 2.579 | 0.0028 to 0.0028 |
| Tl–Tl | 3 | 3.739 | 0.0066 | 0.0044 | 0.0411 | 3.644 to 3.842 | 0.0355 to 0.0476 |

#### Pair distribution

Every pair within 13.5 Å adds a Gaussian of variance σ² at its distance. With ρᵢⱼ(r) the pairs of two elements per Å and per atom, each counted from both of its atoms, ρ the atoms per Å³ and w an element's weight, G(r) = Σ wᵢ·wⱼ·ρᵢⱼ(r)/(⟨w⟩²·r) − 4πr·ρ. Here ρ = 1/37.994. For X-rays w is taken as the atomic number, and for neutrons it is the natural element's scattering length in pymatgen's table. At 300 K, in 1/Å²:

| r (Å) | X-rays | neutrons |
| --- | --- | --- |
| 1.20 | −0.40 | −0.40 |
| 1.30 | −0.43 | −0.43 |
| 1.40 | −0.46 | −0.46 |
| 1.50 | −0.50 | −0.50 |
| 1.60 | −0.53 | −0.53 |
| 1.70 | −0.56 | −0.56 |
| 1.80 | −0.60 | −0.60 |
| 1.90 | −0.63 | −0.63 |
| 2.00 | −0.66 | −0.66 |
| 2.10 | −0.69 | −0.69 |
| 2.20 | −0.73 | −0.73 |
| 2.30 | −0.76 | −0.76 |
| 2.40 | −0.79 | −0.79 |
| 2.50 | −0.69 | −0.57 |
| 2.60 | −0.29 | 0.26 |
| 2.70 | −0.22 | 0.50 |
| 2.80 | −0.63 | −0.24 |
| 2.90 | −0.87 | −0.80 |
| 3.00 | −0.81 | −0.82 |
| 3.10 | −0.56 | −0.64 |
| 3.20 | −0.11 | −0.28 |
| 3.30 | 0.49 | 0.21 |
| 3.40 | 1.08 | 0.70 |
| 3.50 | 1.46 | 1.05 |
| 3.60 | 1.49 | 1.11 |
| 3.70 | 1.21 | 0.89 |
| 3.80 | 0.82 | 0.57 |
| 3.90 | 0.57 | 0.33 |
| 4.00 | 0.54 | 0.28 |
| 4.10 | 0.62 | 0.35 |
| 4.20 | 0.64 | 0.45 |
| 4.30 | 0.57 | 0.54 |
| 4.40 | 0.48 | 0.64 |
| 4.50 | 0.42 | 0.72 |
| 4.60 | 0.36 | 0.70 |
| 4.70 | 0.23 | 0.53 |
| 4.80 | 0.03 | 0.24 |
| 4.90 | −0.22 | −0.09 |
| 5.00 | −0.48 | −0.41 |
| 5.10 | −0.70 | −0.66 |
| 5.20 | −0.82 | −0.77 |
| 5.30 | −0.94 | −0.88 |
| 5.40 | −1.12 | −1.07 |
| 5.50 | −1.19 | −1.15 |
| 5.60 | −1.17 | −1.13 |
| 5.70 | −1.09 | −1.03 |
| 5.80 | −0.96 | −0.86 |
| 5.90 | −0.80 | −0.64 |
| 6.00 | −0.62 | −0.39 |
| 6.10 | −0.43 | −0.14 |
| 6.20 | −0.21 | 0.08 |
| 6.30 | 0.08 | 0.29 |
| 6.40 | 0.44 | 0.51 |
| 6.50 | 0.86 | 0.77 |
| 6.60 | 1.26 | 1.03 |
| 6.70 | 1.54 | 1.21 |
| 6.80 | 1.62 | 1.26 |
| 6.90 | 1.48 | 1.14 |
| 7.00 | 1.17 | 0.87 |
| 7.10 | 0.78 | 0.53 |
| 7.20 | 0.40 | 0.19 |
| 7.30 | 0.08 | −0.09 |
| 7.40 | −0.16 | −0.30 |
| 7.50 | −0.34 | −0.42 |
| 7.60 | −0.48 | −0.48 |
| 7.70 | −0.59 | −0.50 |
| 7.80 | −0.67 | −0.51 |
| 7.90 | −0.71 | −0.50 |
| 8.00 | −0.71 | −0.49 |

#### Kinetic energies and isotopes

An atom's kinetic energy K is half of its share of every mode's energy, and its mean force constant is its mass times its mean square angular frequency. K exceeds the classical 3kT/2 by an amount that, when hot, goes as the force constant over the mass, so among one element's sites the stiffest draws the heavy isotopes most. Modes too soft to count elsewhere are given their classical energy here. For a nominal isotope one unit heavier than the element's mean mass m, whether or not it has one, ln β = (K/kT − 3/2)/(m + 1), to first order in the mass. For the first site below at 300 K that is (43.141/25.852 − 1.5)/(24.30 + 1) = 6.67×10⁻³. Between two phases at equilibrium the difference of their 1000 ln β is the vibrational part of the fractionation, per thousand. In the heaviest elements the nucleus's size matters more.

| Element | Atoms | Nearest neighbour (Å) | K at 20 K (meV) | K at 300 K | K at 600 K | Force constant (N/m) | 1000 ln β at 300 K | At 600 K |
| --- | --- | --- | --- | --- | --- | --- | --- | --- |
| Mg | 1 | 2.706 | 21.934 | 43.141 | 79.780 | 86 | 6.67 | 1.70 |
| Mg | 1 | 2.703 | 21.999 | 43.152 | 79.785 | 86 | 6.69 | 1.70 |
| Mg | 1 | 2.706 | 21.712 | 43.068 | 79.742 | 85 | 6.56 | 1.67 |
| Mg | 1 | 2.688 | 21.069 | 42.937 | 79.678 | 82 | 6.36 | 1.62 |
| Rb | 1 | 3.783 | 4.954 | 38.976 | 77.655 | 13 | 0.09 | 0.02 |
| Rb | 1 | 3.597 | 6.729 | 39.181 | 77.758 | 27 | 0.18 | 0.05 |
| I | 1 | 2.714 | 6.206 | 39.201 | 77.769 | 43 | 0.13 | 0.03 |
| I | 1 | 2.695 | 6.134 | 39.200 | 77.769 | 43 | 0.13 | 0.03 |
| I | 1 | 2.706 | 6.489 | 39.229 | 77.783 | 46 | 0.14 | 0.03 |
| I | 1 | 2.710 | 5.916 | 39.176 | 77.757 | 40 | 0.12 | 0.03 |
| I | 1 | 3.273 | 6.008 | 39.103 | 77.719 | 33 | 0.10 | 0.02 |
| I | 1 | 2.702 | 7.339 | 39.333 | 77.835 | 56 | 0.17 | 0.04 |
| I | 1 | 3.282 | 5.992 | 39.096 | 77.715 | 32 | 0.10 | 0.02 |
| I | 1 | 2.695 | 7.398 | 39.344 | 77.841 | 57 | 0.17 | 0.04 |
| I | 1 | 2.703 | 6.531 | 39.236 | 77.787 | 46 | 0.14 | 0.03 |
| I | 1 | 2.724 | 6.039 | 39.174 | 77.755 | 40 | 0.12 | 0.03 |
| I | 1 | 2.688 | 6.314 | 39.218 | 77.778 | 45 | 0.13 | 0.03 |
| I | 1 | 2.707 | 6.272 | 39.210 | 77.774 | 44 | 0.13 | 0.03 |
| I | 1 | 2.707 | 6.187 | 39.200 | 77.769 | 43 | 0.13 | 0.03 |
| I | 1 | 2.711 | 5.990 | 39.186 | 77.762 | 41 | 0.12 | 0.03 |
| I | 1 | 2.696 | 6.145 | 39.205 | 77.772 | 43 | 0.13 | 0.03 |
| I | 1 | 2.706 | 6.089 | 39.186 | 77.762 | 41 | 0.12 | 0.03 |
| I | 1 | 2.750 | 6.448 | 39.248 | 77.793 | 48 | 0.14 | 0.04 |
| I | 1 | 3.255 | 5.882 | 39.078 | 77.706 | 30 | 0.09 | 0.02 |
| I | 1 | 2.725 | 6.274 | 39.198 | 77.767 | 43 | 0.13 | 0.03 |
| I | 1 | 2.716 | 6.083 | 39.194 | 77.765 | 42 | 0.13 | 0.03 |
| Hg | 1 | 2.579 | 6.641 | 39.381 | 77.860 | 97 | 0.12 | 0.03 |
| Hg | 1 | 2.579 | 6.622 | 39.375 | 77.857 | 96 | 0.11 | 0.03 |
| Tl | 1 | 3.384 | 3.685 | 38.866 | 77.600 | 14 | 0.02 | 0.00 |
| Tl | 1 | 3.359 | 4.115 | 38.902 | 77.618 | 20 | 0.02 | 0.01 |
| Tl | 1 | 3.282 | 4.112 | 38.903 | 77.618 | 20 | 0.02 | 0.01 |
| Tl | 1 | 3.273 | 4.152 | 38.906 | 77.620 | 21 | 0.02 | 0.01 |
| Tl | 1 | 3.281 | 4.151 | 38.906 | 77.620 | 21 | 0.02 | 0.01 |
| Tl | 1 | 3.468 | 3.778 | 38.874 | 77.604 | 16 | 0.02 | 0.00 |
| Tl | 1 | 3.255 | 4.366 | 38.929 | 77.631 | 24 | 0.03 | 0.01 |
| Tl | 1 | 3.464 | 4.173 | 38.908 | 77.621 | 21 | 0.02 | 0.01 |

### Limits

As a test, six supercells were drawn from the harmonic phonons' own distribution of displacements, with zero-point motion. This is the rms force that the harmonic constants miss in them, as a share of the whole, at the first of 100, 300 and 600 K where it passes 40%. A large share need not shift an element's mean frequency much.

| T (K) | All atoms of ordering F3-1 | Mg | Rb | I | Hg | Tl |
| --- | --- | --- | --- | --- | --- | --- |
| 300 | 38% | 31% | 59% | 37% | 39% | 42% |
| 600 | 60% | 41% | 69% | 59% | 48% | 70% |

| T (K) | All atoms of ordering F3-3 | Mg | Rb | I | Hg | Tl |
| --- | --- | --- | --- | --- | --- | --- |
| 300 | 40% | 33% | 57% | 39% | 41% | 50% |

The motion is harmonic, so the peaks are symmetric. These values have no error bar of their own. In ordering F3-1 60% of the rms force at 600 K isn't harmonic, so its values at that temperature and above are rough. For Rb in ordering F3-1 59% of the rms force isn't harmonic at 300 K, so that element's motion is rough from there. In ordering F3-3 40% of the rms force at 300 K isn't harmonic, so its values at that temperature and above are rough. No separate long-range electric term is added to the phonons, so the splitting of longitudinal from transverse optical modes is missing at Γ and rough near it. Neutrons are strongly absorbed by natural Hg, and that absorption is left out.

## Optical properties of RbMg2Tl4HgI10 in polymorph F3

Values are for ordering F3-1 (P1) alone. It stands for 90% of this polymorph's weight at 300 K, which includes any orderings that have no DFT of their own.

#### Set-up

The cell has 36 atoms, and these vectors in Å, which fix the axes x, y and z and all fractional coordinates: a₁ = (10.5530, -0.0032, 0.0038); a₂ = (2.4129, 10.2908, -0.0005); a₃ = (0.0990, 0.0281, 12.9300). The ground state is that of r²SCAN+rVV10 in VASP, at 600 eV on a 2×2×2 mesh, with 326 valence electrons.

```
       N       E                     dE             d eps       ncg     rms          rms(c)
DAV:   1    -0.108719144295E+04   -0.10872E+04   -0.10061E+01  4995   0.197E+01    0.742E+00
DAV:   2    -0.108697360937E+04    0.21783E+00   -0.30372E+00  5100   0.688E+00    0.720E+00
DAV:   3    -0.108685864098E+04    0.11497E+00   -0.28152E-01  5805   0.223E+00    0.593E+00
DAV:   4    -0.108672351209E+04    0.13513E+00   -0.12708E-01  5370   0.190E+00    0.783E-01
DAV:   5    -0.108672826862E+04   -0.47565E-02   -0.19890E-01  5355   0.993E-01    0.103E+00
DAV:   6    -0.108672631725E+04    0.19514E-02   -0.16682E-02  5955   0.448E-01    0.133E+00
DAV:   7    -0.108672575456E+04    0.56268E-03   -0.25533E-03  5895   0.172E-01    0.118E+00
DAV:   8    -0.108672273541E+04    0.30191E-02   -0.72123E-03  4365   0.328E-01    0.173E+00
DAV:   9    -0.108672272208E+04    0.13333E-04   -0.19053E-03  5475   0.150E-01    0.154E+00
DAV:  10    -0.108672283423E+04   -0.11214E-03   -0.30647E-04  4860   0.625E-02    0.192E+00
DAV:  11    -0.108672279744E+04    0.36781E-04   -0.43463E-05  4095   0.276E-02    0.176E+00
DAV:  12    -0.108672265215E+04    0.14529E-03   -0.29724E-04  4185   0.634E-02    0.107E+00
DAV:  13    -0.108672266140E+04   -0.92460E-05   -0.67271E-04  4620   0.926E-02    0.224E-01
DAV:  14    -0.108672267599E+04   -0.14591E-04   -0.10529E-04  3855   0.268E-02    0.236E-01
DAV:  15    -0.108672267235E+04    0.36451E-05   -0.48909E-06  2145   0.114E-02
   1 F= -.10867227E+04 E0= -.10867227E+04  d E =-.236704E-22
```

Its density was then held while many empty bands were found on other meshes. ε₂ is the sum of the squared dipoles of all the vertical transitions at each energy, integrated by tetrahedra, and ε₁ follows from it by the Kramers–Kronig relation. This treats electrons and holes as independent, so it has no excitons, no local fields and no transitions that need a phonon. These are the optical run's main settings.

```
ENCUT = 600
NBANDS = 548
ISMEAR = -5
SIGMA = 0.03
METAGGA = R2SCAN
LUSE_VDW = True
BPARAM = 11.95
CPARAM = 0.0093
ICHARG = 11
LOPTICS = True
OMEGAMAX = 120
NEDOS = 12001
CSHIFT = 1e-06
```

#### Convergence

On the 2×2×2 mesh VASP's real part begins with the static tensor:

```
  frequency dependent      REAL DIELECTRIC FUNCTION (independent particle, no local field effects) density-density
     E(ev)        X           Y           Z          XY          YZ          ZX
    0.000000    5.217174    5.097764    5.026973    0.177389   -0.024728   -0.022285
```

On the 3×3×2 mesh VASP's real part begins with the static tensor:

```
  frequency dependent      REAL DIELECTRIC FUNCTION (independent particle, no local field effects) density-density
     E(ev)        X           Y           Z          XY          YZ          ZX
    0.000000    5.191595    5.080207    5.028462    0.171471   -0.023802   -0.021216
```

| Mesh | Distinct points | Bands | Complete to (eV) | Least direct gap (eV) | ε₁(0) along x | Along y | Along z | Mean |
| --- | --- | --- | --- | --- | --- | --- | --- | --- |
| 2×2×2 | 8 | 600 | 25.22 | 2.453 | 5.217 | 5.098 | 5.027 | 5.114 |
| 3×3×2 | 10 | 600 | 25.23 | 2.591 | 5.192 | 5.080 | 5.029 | 5.100 |

A run is complete up to its top band's lowest level, measured from the valence top. VASP rounds the number of bands up to suit its processors, so two meshes can have unlike numbers. The finer mesh is the one used from here on. As a check, the static limit was also summed directly from the dipoles at the mesh's points, as ε = 1 + (8π e²/V) Σ w r²/ΔE, where r² is the squared dipole as a mean over x, y and z, with e² = 14.400 eV Å, V = 1404.28 Å³ and w each point's weight with its spins. That gives 5.100, against 5.100 from VASP. Up to 23 eV, where both runs are complete, this sum is 5.075 on the coarser mesh and 5.054 on the finer. The table shows how this sum and the oscillator strengths build up with the transitions' energy.

| Up to (eV) | ε₁(0) so far | Electrons' worth of strength |
| --- | --- | --- |
| 3 | 1.067 | 0.56 |
| 4 | 1.511 | 6.51 |
| 5 | 2.520 | 27.51 |
| 6 | 3.296 | 51.02 |
| 7 | 3.746 | 70.26 |
| 8 | 4.116 | 91.44 |
| 9 | 4.394 | 111.79 |
| 10 | 4.592 | 129.88 |
| 12 | 4.786 | 153.19 |
| 14 | 4.883 | 169.74 |
| 16 | 4.956 | 186.26 |
| 18 | 5.000 | 199.26 |
| 20 | 5.029 | 209.74 |
| 22 | 5.047 | 217.78 |
| 24 | 5.060 | 224.71 |
| 26 | 5.070 | 230.95 |
| 28 | 5.077 | 236.50 |
| 30 | 5.085 | 242.74 |
| all | 5.100 | 261.06 |

A complete set of bands would give about the cell's 326 electrons, so 65 are missing, all in transitions above 25.23 eV. One electron's strength at the energy ΔE adds (4π e² ħ²/mV)/ΔE² = 0.98 eV²/ΔE² to the static permittivity. So the permittivity here is too low, by at most 65 × 0.98/25.23² = 0.10, and by less as far as those transitions lie higher.

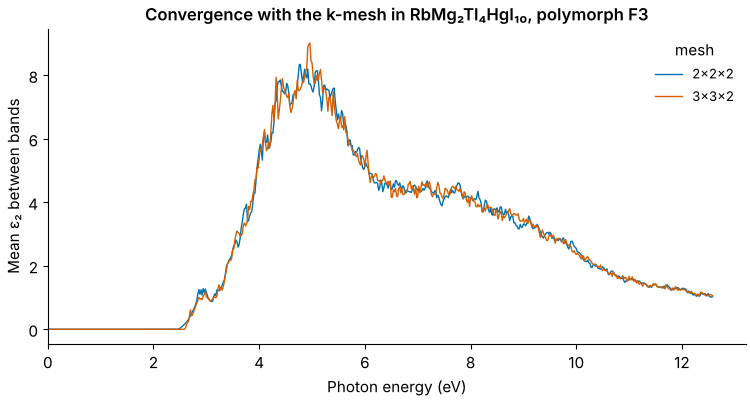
The mean ε₂ of transitions between bands on each k-mesh, as calculated, with no shift and no further smoothing.

#### The gap

The band edges were sought on the finer mesh and in a further run at the held density, at Γ and at the band edges' own points. These are VASP's levels in eV round the gap, where the edges and the least direct gap lie.

```
 k-point     2 :       0.0000    0.0000    0.0000
  band No.  band energies     occupation
    162       1.1729      2.00000
    163       1.2738      2.00000
    164       4.0711      0.00000
    165       4.5004      0.00000
 k-point     3 :      -0.3333    0.3333    0.0000
  band No.  band energies     occupation
    162       1.1776      2.00000
    163       1.2171      2.00000
    164       3.8359      0.00000
    165       4.7241      0.00000
 k-point     1 :      -0.3333    0.3333    0.5000
  band No.  band energies     occupation
    162       1.1745      2.00000
    163       1.2543      2.00000
    164       3.8448      0.00000
    165       4.6008      0.00000
```

So r²SCAN+rVV10 has the valence top at Γ and the conduction bottom at (-0.333, 0.333, 0), and its gap is 3.8359 − 1.2738 = 2.562 eV. The least direct gap is 2.591 eV, at (-0.333, 0.333, 0.5).

A semilocal functional tends to make gaps too narrow, so the levels were calculated again in the hybrid HSE06. A gap needs fewer k-points than a spectrum does. It was run at 500 eV on a 2×2×2 mesh, with the band edges' own points added at no weight where the mesh lacks them. r²SCAN was run first with the same settings and no rVV10, to give the starting orbitals and a gap to compare with.

```
 k-point     8 :       0.5000    0.5000    0.5000
  band No.  band energies     occupation
    162       1.2571      2.00000
    163       1.2883      2.00000
    164       3.7780      0.00000
    165       4.4217      0.00000
 k-point     4 :       0.5000    0.5000    0.0000
  band No.  band energies     occupation
    162       1.2531      2.00000
    163       1.2777      2.00000
    164       3.7485      0.00000
    165       4.6917      0.00000
```

Its gap is 3.7485 − 1.2883 = 2.460 eV, and its least direct gap among these few points 2.471 eV. The hybrid then took these settings and cycles.

```
ENCUT = 500
NBANDS = 190
GGA = PE
LHFCALC = True
HFSCREEN = 0.20787
PRECFOCK = Fast
```

```
       N       E                     dE             d eps       ncg     rms          rms(c)
DAV:   1    -0.106869044798E+03   -0.10687E+03   -0.59809E+00  3960   0.837E+00    0.536E+00
DAV:   2    -0.106932479422E+03   -0.63435E-01   -0.42939E-01  6030   0.246E+00    0.709E+00
DAV:   3    -0.106928971207E+03    0.35082E-02   -0.22748E-02  5840   0.656E-01    0.534E+00
DAV:   4    -0.106925425484E+03    0.35457E-02   -0.48819E-03  3630   0.283E-01    0.405E+00
DAV:   5    -0.106923749964E+03    0.16755E-02   -0.17392E-03  2630   0.194E-01    0.306E+00
DAV:   6    -0.106922949793E+03    0.80017E-03   -0.11595E-03  2240   0.184E-01    0.228E+00
DAV:   7    -0.106922587545E+03    0.36225E-03   -0.11349E-03  2010   0.171E-01    0.170E+00
DAV:   8    -0.106922437939E+03    0.14961E-03   -0.89471E-04  1980   0.187E-01
   1 F= -.10692244E+03 E0= -.10692244E+03  d E =-.173891E-15
```

These are its levels at every point that was run.

```
 k-point     1 :       0.0000    0.0000    0.0000
  band No.  band energies     occupation
    162       0.9047      2.00000
    163       1.0113      2.00000
    164       4.3544      0.00000
    165       4.6013      0.00000
 k-point     2 :       0.5000    0.0000    0.0000
  band No.  band energies     occupation
    162       0.8660      2.00000
    163       0.9004      2.00000
    164       4.3583      0.00000
    165       4.8750      0.00000
 k-point     3 :       0.0000    0.5000    0.0000
  band No.  band energies     occupation
    162       0.8827      2.00000
    163       0.9122      2.00000
    164       4.3468      0.00000
    165       4.8595      0.00000
 k-point     4 :       0.5000    0.5000    0.0000
  band No.  band energies     occupation
    162       0.9594      2.00000
    163       1.0090      2.00000
    164       3.9732      0.00000
    165       4.7516      0.00000
 k-point     5 :       0.0000    0.0000    0.5000
  band No.  band energies     occupation
    162       0.7844      2.00000
    163       0.9318      2.00000
    164       4.4363      0.00000
    165       4.6928      0.00000
 k-point     6 :       0.5000    0.0000    0.5000
  band No.  band energies     occupation
    162       0.8868      2.00000
    163       0.9336      2.00000
    164       4.3537      0.00000
    165       4.9025      0.00000
 k-point     7 :       0.0000    0.5000    0.5000
  band No.  band energies     occupation
    162       0.8548      2.00000
    163       0.9620      2.00000
    164       4.3481      0.00000
    165       4.9599      0.00000
 k-point     8 :       0.5000    0.5000    0.5000
  band No.  band energies     occupation
    162       0.9919      2.00000
    163       1.0345      2.00000
    164       4.0087      0.00000
    165       4.4615      0.00000
 k-point     9 :      -0.3333    0.3333    0.0000
  band No.  band energies     occupation
    162       0.9121      2.00000
    163       0.9493      2.00000
    164       4.0982      0.00000
    165       4.8312      0.00000
```

The valence top lies at (0.5, 0.5, 0.5) and the conduction bottom at (0.5, 0.5, 0), so the gap is 3.9732 − 1.0345 = 2.939 eV. Among these points the least direct gap is 2.964 eV, at (0.5, 0.5, 0). At the same settings the hybrid thus changes the gap by +0.478 eV. Those settings, with no rVV10, a lower cutoff and fewer points, take the gap from r²SCAN+rVV10's 2.562 to 2.460 eV, which no error bar here covers. Against the gap of the spectrum's own bands, HSE06's lies 2.9387 − 2.5621 = 0.3766 eV higher. Moving all their empty levels up by that puts their least direct gap at 2.591 + 0.377 = 2.97 eV.

For an error bar both were run again on a 1×1×1 mesh. First r²SCAN, then HSE06:

```
 k-point     1 :       0.0000    0.0000    0.0000
  band No.  band energies     occupation
    162       1.1920      2.00000
    163       1.2993      2.00000
    164       4.0903      0.00000
    165       4.5446      0.00000
 k-point     2 :      -0.3333    0.3333    0.0000
  band No.  band energies     occupation
    162       1.1980      2.00000
    163       1.2262      2.00000
    164       3.8585      0.00000
    165       4.7680      0.00000
```

```
 k-point     1 :       0.0000    0.0000    0.0000
  band No.  band energies     occupation
    162       0.9022      2.00000
    163       1.0109      2.00000
    164       4.3651      0.00000
    165       4.6182      0.00000
 k-point     2 :      -0.3333    0.3333    0.0000
  band No.  band energies     occupation
    162       0.9179      2.00000
    163       0.9540      2.00000
    164       4.0855      0.00000
    165       4.8291      0.00000
```

Here the gaps are 3.8585 − 1.2993 = 2.559 eV and 4.0855 − 1.0109 = 3.075 eV, so the hybrid's change is +0.515 eV. HSE06's gaps on the two meshes differ by |2.9387 − 3.0746| = 0.1359 eV.

Heavy atoms' orbitals make up part of the band edges, so r²SCAN was also run with spinors and spin–orbit coupling, self-consistently on a 1×1×1 mesh with the band edges' own points added. These are the edges without the coupling, and then with it, where each level holds one electron.

```
 k-point     1 :       0.0000    0.0000    0.0000
  band No.  band energies     occupation
    162       1.1206      2.00000
    163       1.2279      2.00000
    164       4.0187      0.00000
    165       4.4732      0.00000
 k-point     2 :      -0.3333    0.3333    0.0000
  band No.  band energies     occupation
    162       1.1267      2.00000
    163       1.1549      2.00000
    164       3.7869      0.00000
    165       4.6966      0.00000
```

```
 k-point     1 :       0.0000    0.0000    0.0000
  band No.  band energies     occupation
    323       1.3035      1.00000
    324       1.3035      1.00000
    325       1.3887      1.00000
    326       1.3887      1.00000
    327       3.9749      0.00000
    328       3.9749      0.00000
    329       4.2470      0.00000
    330       4.2470      0.00000
 k-point     2 :      -0.3333    0.3333    0.0000
  band No.  band energies     occupation
    323       1.2926      1.00000
    324       1.3118      1.00000
    325       1.3329      1.00000
    326       1.3439      1.00000
    327       3.7570      0.00000
    328       3.7773      0.00000
    329       4.3496      0.00000
    330       4.4082      0.00000
```

The gap goes from 3.7869 − 1.2279 = 2.559 eV to 3.7570 − 1.3887 = 2.368 eV, a change of -0.191 eV. Added to HSE06's gap, that gives 2.75 eV. The spectrum below leaves the coupling out.

#### Which transitions are allowed

A transition's oscillator strength along an axis is f = ΔE |r|² / (ħ²/2m), with r the dipole between its two states, read from VASP's file WAVEDER. It is added up over degenerate levels, for one spin. ħ²/2m is 3.810 eV Å². Here and below, physical constants are CODATA's. V1 is the highest filled band and C1 the lowest empty one. Here a transition counts as allowed if f reaches 0.05 along some axis, as forbidden if it stays under 0.001, and as weak in between. These are the lowest at the points of the further run, among those from at most the 11 highest filled bands to at most the 7 lowest empty ones, with r²SCAN+rVV10's own energies.

At (-0.333, 0.333, 0.5):

| ΔE (eV) | From | To | r² along x, y, z (Å²) | f along x | f along y | f along z | Kind |
| --- | --- | --- | --- | --- | --- | --- | --- |
| 2.591 | V1 (I p 75% and Tl s 15%) | C1 (Hg s 43% and I p 32%) | 0.3390, 0.2696, 0.0061 | 0.2305 | 0.1833 | 0.0042 | allowed |
| 2.670 | V2 (I p 76% and Tl s 19%) | C1 (Hg s 43% and I p 32%) | 0.1288, 0.0379, 0.0217 | 0.0903 | 0.0266 | 0.0152 | allowed |
| 2.746 | V3 (I p 95%) | C1 (Hg s 43% and I p 32%) | 0.0189, 0.0001, 0.0160 | 0.0136 | 0.0001 | 0.0115 | weak |
| 2.760 | V4 (I p 83% and Tl s 13%) | C1 (Hg s 43% and I p 32%) | 0.0879, 0.0183, 0.0150 | 0.0637 | 0.0133 | 0.0109 | allowed |
| 2.779 | V5 (I p 83% and Tl s 14%) | C1 (Hg s 43% and I p 32%) | 0.0928, 0.0256, 0.0416 | 0.0677 | 0.0186 | 0.0304 | allowed |
| 2.831 | V6 (I p 88%) | C1 (Hg s 43% and I p 32%) | 0.0467, 0.0381, 0.0503 | 0.0347 | 0.0283 | 0.0374 | weak |
| 2.895 | V7 (I p 86% and Tl s 11%) | C1 (Hg s 43% and I p 32%) | 0.0327, 0.0235, 0.0018 | 0.0248 | 0.0178 | 0.0014 | weak |
| 2.919 | V8 (I p 90%) | C1 (Hg s 43% and I p 32%) | 0.0833, 0.0449, 0.0374 | 0.0638 | 0.0344 | 0.0286 | allowed |
| 2.931 | V9 (I p 94%) | C1 (Hg s 43% and I p 32%) | 0.0002, 0.0112, 0.0020 | 0.0001 | 0.0086 | 0.0016 | weak |
| 2.962 | V10 (I p 96%) | C1 (Hg s 43% and I p 32%) | 0.0347, 0.0266, 0.0169 | 0.0270 | 0.0207 | 0.0131 | weak |
| 2.992 | V11 (I p 92%) | C1 (Hg s 43% and I p 32%) | 0.0487, 0.0408, 0.0117 | 0.0382 | 0.0321 | 0.0092 | weak |
| 3.346 | V1 (I p 75% and Tl s 15%) | C2 (Tl p 60%, I p 14% and I s 10%) | 0.1611, 0.1902, 0.0014 | 0.1415 | 0.1670 | 0.0012 | allowed |

At Γ:

| ΔE (eV) | From | To | r² along x, y, z (Å²) | f along x | f along y | f along z | Kind |
| --- | --- | --- | --- | --- | --- | --- | --- |
| 2.797 | V1 (I p 75% and Tl s 22%) | C1 (Hg s 45% and I p 33%) | 0.0349, 0.0126, 0.0005 | 0.0256 | 0.0093 | 0.0004 | weak |
| 2.898 | V2 (I p 74% and Tl s 19%) | C1 (Hg s 45% and I p 33%) | 0.4221, 0.0043, 0.0026 | 0.3211 | 0.0033 | 0.0020 | allowed |
| 2.930 | V3 (I p 82% and Tl s 13%) | C1 (Hg s 45% and I p 33%) | 0.0730, 0.2429, 0.1508 | 0.0561 | 0.1868 | 0.1160 | allowed |
| 2.960 | V4 (I p 81% and Tl s 14%) | C1 (Hg s 45% and I p 33%) | 0.0232, 0.0886, 0.4906 | 0.0180 | 0.0688 | 0.3811 | allowed |
| 3.024 | V5 (I p 86%) | C1 (Hg s 45% and I p 33%) | 0.0011, 0.0715, 0.0011 | 0.0009 | 0.0568 | 0.0008 | allowed |
| 3.119 | V6 (I p 96%) | C1 (Hg s 45% and I p 33%) | 0.0139, 0.0025, 0.0029 | 0.0114 | 0.0020 | 0.0024 | weak |
| 3.136 | V7 (I p 96%) | C1 (Hg s 45% and I p 33%) | 0.0014, 0.0003, 0.1356 | 0.0011 | 0.0002 | 0.1116 | allowed |
| 3.190 | V8 (I p 95%) | C1 (Hg s 45% and I p 33%) | 0.0028, 0.0033, 0.3227 | 0.0023 | 0.0028 | 0.2702 | allowed |
| 3.227 | V1 (I p 75% and Tl s 22%) | C2 (Tl p 65% and I p 10%) | 0.0017, 0.0004, 0.1563 | 0.0014 | 0.0004 | 0.1324 | allowed |
| 3.245 | V9 (I p 85%) | C1 (Hg s 45% and I p 33%) | 0.0704, 0.1590, 0.0003 | 0.0600 | 0.1354 | 0.0003 | allowed |
| 3.281 | V10 (I p 90%) | C1 (Hg s 45% and I p 33%) | 0.0843, 0.0013, 0.0010 | 0.0726 | 0.0011 | 0.0008 | allowed |
| 3.309 | V11 (I p 92%) | C1 (Hg s 45% and I p 33%) | 0.1042, 0.0009, 0.0003 | 0.0906 | 0.0008 | 0.0003 | allowed |

At (-0.333, 0.333, 0):

| ΔE (eV) | From | To | r² along x, y, z (Å²) | f along x | f along y | f along z | Kind |
| --- | --- | --- | --- | --- | --- | --- | --- |
| 2.619 | V1 (I p 77% and Tl s 20%) | C1 (Hg s 43% and I p 32%) | 0.0399, 0.0245, 0.0064 | 0.0274 | 0.0169 | 0.0044 | weak |
| 2.658 | V2 (I p 74% and Tl s 18%) | C1 (Hg s 43% and I p 32%) | 0.1907, 0.1475, 0.0063 | 0.1331 | 0.1029 | 0.0044 | allowed |
| 2.691 | V3 (I p 91%) | C1 (Hg s 43% and I p 32%) | 0.0556, 0.0871, 0.0075 | 0.0393 | 0.0615 | 0.0053 | allowed |
| 2.738 | V4 (I p 76% and Tl s 18%) | C1 (Hg s 43% and I p 32%) | 0.1084, 0.0875, 0.0008 | 0.0779 | 0.0629 | 0.0006 | allowed |
| 2.774 | V5 (I p 85% and Tl s 11%) | C1 (Hg s 43% and I p 32%) | 0.0736, 0.0535, 0.0036 | 0.0536 | 0.0389 | 0.0026 | allowed |
| 2.814 | V6 (I p 80% and Tl s 15%) | C1 (Hg s 43% and I p 32%) | 0.0747, 0.0060, 0.0336 | 0.0551 | 0.0045 | 0.0248 | allowed |
| 2.853 | V7 (I p 89%) | C1 (Hg s 43% and I p 32%) | 0.0415, 0.0041, 0.0004 | 0.0311 | 0.0030 | 0.0003 | weak |
| 2.931 | V8 (I p 88%) | C1 (Hg s 43% and I p 32%) | 0.4828, 0.0608, 0.0374 | 0.3714 | 0.0468 | 0.0288 | allowed |
| 2.942 | V9 (I p 92%) | C1 (Hg s 43% and I p 32%) | 0.0010, 0.0089, 0.0434 | 0.0008 | 0.0069 | 0.0335 | weak |
| 2.954 | V10 (I p 94%) | C1 (Hg s 43% and I p 32%) | 0.0347, 0.0000, 0.0135 | 0.0269 | 0.0000 | 0.0104 | weak |
| 2.996 | V11 (I p 89%) | C1 (Hg s 43% and I p 32%) | 0.1387, 0.0251, 0.0591 | 0.1091 | 0.0197 | 0.0464 | allowed |
| 3.507 | V1 (I p 77% and Tl s 20%) | C2 (Tl p 58% and I p 17%) | 0.0109, 0.0070, 0.0560 | 0.0101 | 0.0064 | 0.0516 | allowed |

The lowest transition, at (-0.333, 0.333, 0.5), goes from I p 75% and Tl s 15% to Hg s 43% and I p 32%. It is allowed, with f = 0.230 along x.

#### The spectrum

These are rows of VASP's imaginary part, every 0.1 eV and then every 0.5, on the 3×3×2 mesh, from just under the gap, before any shift.

```
  frequency dependent IMAGINARY DIELECTRIC FUNCTION (independent particle, no local field effects) density-density
     E(ev)      X         Y         Z        XY        YZ        ZX
    2.300000    0.000000    0.000000    0.000000    0.000000    0.000000    0.000000
    2.400000    0.000000    0.000000    0.000000    0.000000    0.000000    0.000000
    2.500000    0.000000    0.000000    0.000000    0.000000    0.000000    0.000000
    2.600000    0.019844    0.013017    0.000838    0.015188    0.000495    0.000799
    2.700000    1.309825    0.674925    0.048564    0.870488   -0.013899    0.005588
    2.800000    1.279513    0.740300    0.209250    0.732435   -0.003220    0.029807
    2.900000    1.615009    0.894447    0.395040    0.886047    0.020777    0.035989
    3.000000    1.750450    0.788342    0.626344    0.642102    0.109785    0.052953
    3.100000    1.531366    0.769051    0.503507    0.517270    0.019676    0.014197
    3.200000    1.658003    0.983563    0.473022    0.805487    0.004112   -0.032743
    3.300000    1.777661    1.380438    0.452855    0.950761   -0.022394   -0.038239
    3.400000    2.903950    2.445820    1.012456    1.728568   -0.143637   -0.102670
    3.500000    3.017083    2.462661    2.335395    1.084566   -0.088696   -0.110738
    3.600000    3.307652    2.840484    2.903702    0.996864   -0.022893   -0.002418
    3.700000    3.812445    3.156348    3.054006    1.095233    0.100186   -0.417688
    3.800000    3.977318    3.772496    4.026398    0.583286   -0.150856   -0.206830
    3.900000    4.030745    3.839829    5.412831    0.271737   -0.132262    0.010448
    4.000000    4.581031    4.166179    7.312116   -0.458652   -0.145111    0.073186
    4.100000    5.584535    6.285682    7.412072   -0.559826   -0.147116    0.233567
    4.200000    5.639439    5.354954    5.784946   -0.223085    0.048391    0.199775
    4.300000    6.930366    7.528587    6.264452   -0.777452    0.160193    0.054602
    4.400000    6.856505    6.073176    8.363639   -0.155041   -0.335073   -0.459734
    4.500000    6.796214    7.366253    7.810057   -0.007488    0.385710    0.001123
    4.600000    6.965492    6.115847    7.507359    0.562081    0.045013   -0.228133
    4.700000    7.312730    7.457198    6.623029    0.163177   -0.054701   -0.205521
    4.800000    8.142141    7.555185    7.262638    0.406716    0.296532   -0.155559
    4.900000    8.768758    8.557734    7.287941   -0.665007   -0.203189   -0.340267
    5.000000    8.230977    8.696805    8.712061   -0.329277   -0.431883   -0.125017
    5.100000    7.468919    7.628439    8.367545   -0.296601   -0.526711    0.114685
    5.200000    7.121303    8.138027    6.805646    0.124253   -0.180181   -0.206060
    5.300000    6.687446    6.803794    6.754083   -0.046578   -0.283418    0.117084
    5.400000    7.184787    8.419698    8.288356   -0.394462   -0.184676   -0.192795
    5.500000    6.139800    6.380278    6.306137   -0.694492   -0.034270    0.059245
    5.600000    6.309422    6.397397    5.767634   -0.657413    0.070342    0.227930
    5.700000    5.748923    5.885482    5.861018   -0.373966   -0.335614   -0.131294
    5.800000    5.471370    5.669770    5.432155   -0.224510    0.111708    0.261554
    5.900000    5.486461    5.228745    4.792822   -0.447039   -0.374167    0.076370
    6.000000    4.857324    5.027024    5.097968   -0.131668    0.067192   -0.134023
    6.100000    4.678603    4.613376    4.432742   -0.136113   -0.011440   -0.084746
    6.200000    5.149114    4.966058    4.436987    0.453940   -0.107125   -0.144967
    6.300000    4.724118    4.591949    4.424935    0.180717   -0.063904   -0.130886
    6.400000    4.897600    4.633686    4.556279    0.560431    0.039873    0.174740
    6.500000    4.384360    4.109920    3.794315    0.184895    0.159767    0.106281
    6.600000    4.133378    4.272391    4.169127    0.283869   -0.197280   -0.069667
    6.700000    4.676007    4.560426    4.129515    0.286668   -0.048455   -0.134224
    6.800000    4.337497    4.099985    4.409156    0.270530   -0.183014   -0.214641
    6.900000    4.642534    4.543942    4.478525    0.400378   -0.301879   -0.274743
    7.000000    4.291729    4.039282    4.176996    0.421293   -0.132290   -0.296641
    7.100000    4.677757    4.335105    4.721834    0.342632    0.194291    0.060168
    7.200000    4.623123    4.715828    4.518130    0.351002    0.107559   -0.024704
    7.300000    4.110674    4.227147    4.592988    0.121162   -0.047158   -0.172986
    7.400000    4.337408    4.513798    4.646219    0.169435    0.003942    0.041486
    7.500000    4.212074    3.941380    4.489366    0.041315    0.036381    0.048826
    7.600000    4.154120    4.028358    4.549672   -0.248962    0.072471    0.004428
    7.700000    4.295602    4.589031    4.472978   -0.234586    0.229011    0.052932
    7.800000    4.404304    4.721753    4.351296   -0.369263    0.105000    0.204927
    7.900000    4.193357    4.391302    4.148542   -0.202654    0.054944    0.082008
    8.000000    4.110346    3.948086    4.414473   -0.078803   -0.081867    0.076105
    8.100000    3.925733    3.585404    4.111182   -0.037732    0.130985   -0.050306
    8.200000    3.808831    3.904444    4.041950   -0.021333    0.018669    0.117702
    8.300000    3.910039    3.912866    3.747828   -0.233628    0.104819   -0.028529
    8.400000    3.823981    3.841824    3.799858   -0.097604    0.251930    0.009334
    8.500000    3.551944    3.774091    4.048075   -0.102939    0.214215    0.117842
    8.600000    3.473164    3.415753    3.222486    0.131518   -0.004480    0.044929
    8.700000    3.563158    3.568117    3.755223    0.319400    0.070014    0.073676
    8.800000    3.709500    3.657353    3.456806    0.014748    0.081824    0.175727
    8.900000    3.642640    3.749415    3.649407    0.165002   -0.006759    0.203548
    9.000000    3.564843    3.532252    3.303878   -0.004212    0.055283    0.143528
    9.100000    3.317836    3.370044    3.449293    0.073465    0.106679    0.017516
    9.200000    3.317891    3.310014    3.095799   -0.093081    0.064441    0.068263
    9.300000    3.157531    3.028645    2.997738   -0.092969   -0.026766    0.031155
    9.400000    3.069275    2.889079    2.986808   -0.057625   -0.037794    0.124095
    9.500000    3.072880    3.071870    2.854125   -0.095747    0.141526    0.016670
    9.600000    2.630047    2.693971    2.780208   -0.067527   -0.050446   -0.095635
    9.700000    2.700096    2.786405    2.930188   -0.085419   -0.095751    0.036606
    9.800000    2.620265    3.039950    2.910369   -0.095410   -0.080046    0.038358
    9.900000    2.544574    2.646633    2.673448   -0.102929    0.026445    0.015737
   10.000000    2.342293    2.366153    2.390089    0.057231   -0.010837    0.086298
   10.100000    2.329834    2.152793    2.202298   -0.090318   -0.022102    0.027810
   10.200000    2.204580    2.361371    2.316173   -0.071463    0.026124   -0.027037
   10.300000    2.031764    2.083765    2.075266    0.033921    0.078850    0.069796
   10.400000    1.947492    2.007721    1.897891   -0.100406   -0.007118    0.115402
   10.500000    1.816016    1.932229    1.800695   -0.202832   -0.027852    0.026554
   10.600000    1.730243    1.855749    1.737584   -0.007756   -0.026976   -0.041688
   10.700000    1.910989    1.957243    1.682264    0.061631    0.007492    0.030188
   10.800000    1.715877    1.589442    1.615811    0.048338    0.000816   -0.077473
   10.900000    1.643253    1.556877    1.585787    0.134172   -0.092608   -0.061816
   11.000000    1.591641    1.625437    1.752679    0.088961    0.071990   -0.007816
   11.100000    1.589339    1.545456    1.485436   -0.027953    0.037072   -0.019773
   11.200000    1.321134    1.519355    1.456131   -0.034451    0.029484    0.013469
   11.300000    1.490855    1.333043    1.475448   -0.008307    0.056351   -0.053663
   11.400000    1.411494    1.443782    1.336247   -0.038705    0.005651   -0.031106
   11.500000    1.514780    1.450484    1.469024   -0.030343   -0.044840   -0.035009
   11.600000    1.354383    1.274184    1.321078   -0.024955    0.001332   -0.058322
   11.700000    1.448814    1.420131    1.457091   -0.013605    0.019012   -0.037957
   11.800000    1.231040    1.213111    1.213840   -0.024970    0.005874    0.064957
   11.900000    1.289454    1.267996    1.320089   -0.024131    0.053759    0.014582
   12.000000    1.235097    1.288221    1.344870   -0.056137   -0.009569    0.022511
   12.100000    1.131341    1.210596    1.271887   -0.057381    0.003515   -0.021101
   12.200000    1.051132    1.093011    1.209117   -0.021414    0.043390    0.049910
   12.300000    1.045171    1.104037    1.245461   -0.089460   -0.008326   -0.032205
   12.400000    1.088114    1.082486    1.176451   -0.092574    0.029111   -0.011676
   12.500000    0.984074    1.098211    1.166217   -0.078271    0.011780    0.014358
   13.000000    0.917768    1.013864    0.925958   -0.060653   -0.008069    0.015360
   13.500000    0.807623    0.868431    0.860789   -0.061290   -0.041768    0.004248
   14.000000    0.946067    0.918849    0.925118   -0.016294   -0.003731   -0.017337
   14.500000    0.980040    0.981139    0.938940    0.079311   -0.004645   -0.001602
   15.000000    0.939126    0.932694    0.875027    0.032575   -0.015078    0.025090
   15.500000    0.722554    0.705721    0.773328   -0.022836    0.005066    0.018325
   16.000000    0.666377    0.642801    0.648101    0.013318   -0.014662    0.017358
   16.500000    0.598547    0.612772    0.652744    0.005643   -0.004860    0.010877
   17.000000    0.537088    0.572689    0.583748   -0.028149   -0.013452   -0.006461
   17.500000    0.639467    0.660311    0.615853   -0.020611   -0.017426    0.007215
   18.000000    0.513472    0.537420    0.524619   -0.020503    0.036794    0.033961
   18.500000    0.511424    0.526584    0.454575    0.043681    0.008884   -0.002220
   19.000000    0.450712    0.428824    0.410175   -0.019855    0.007571   -0.004942
   19.500000    0.410971    0.393487    0.380969   -0.009133   -0.002408   -0.007565
   20.000000    0.356324    0.326803    0.332401    0.005390   -0.008641   -0.003383
   20.500000    0.338702    0.342054    0.323761   -0.019229   -0.005297    0.000364
   21.000000    0.267355    0.284955    0.281744   -0.004547   -0.000357    0.002594
   21.500000    0.272403    0.268751    0.263679    0.002263    0.003514    0.004066
   22.000000    0.258872    0.263258    0.266759    0.007374    0.004600   -0.000364
   22.500000    0.252719    0.248106    0.289689   -0.005070    0.007594    0.014305
   23.000000    0.220155    0.228940    0.223855   -0.000724   -0.005722   -0.002690
   23.500000    0.223049    0.220553    0.216106   -0.003630   -0.003321    0.000963
   24.000000    0.201632    0.196359    0.215784    0.008576    0.004969    0.002480
   24.500000    0.240075    0.209035    0.222326   -0.007897    0.004257    0.006757
```

Every transition under 30 eV was moved up by the 0.377 eV that brings the gap to HSE06's, with its dipole kept, and ε₁ was found again. That takes the mean static permittivity from 5.10 to 4.85, with principal values from 4.72 to 5.04.

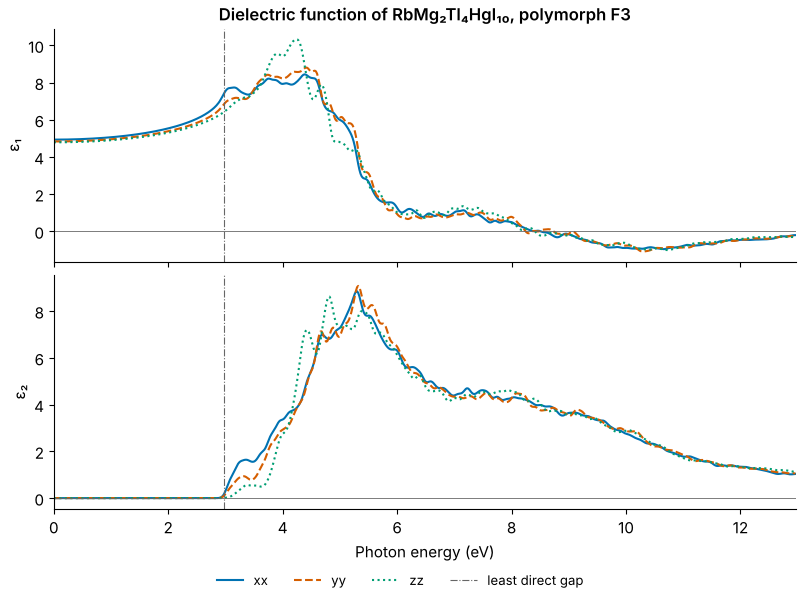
The real (top) and imaginary (bottom) diagonal parts of the dielectric tensor from independent transitions in r²SCAN+rVV10, moved up by 0.38 eV to HSE06's gap, smoothed by 0.05 eV.

The table gives the tensor that results, in the axes above, each value as a mean over 0.02 eV. The complex index is n + ik = √ε, the absorption coefficient is α = 4πk/λ, and the reflectance face on is |(√ε − 1)/(√ε + 1)|². In the table n, k and α are those of the mean of the tensor's diagonal, and R is the mean over its three principal polarisations.

| Energy (eV) | ε₁ xx | ε₁ yy | ε₁ zz | ε₁ xy | ε₁ xz | ε₁ yz | ε₂ xx | ε₂ yy | ε₂ zz | ε₂ xy | ε₂ xz | ε₂ yz | n | k | α (1/µm) | R (%) |
| --- | --- | --- | --- | --- | --- | --- | --- | --- | --- | --- | --- | --- | --- | --- | --- | --- |
| 0.0 | 4.93 | 4.83 | 4.78 | 0.15 | -0.02 | -0.02 | 0.00 | 0.00 | 0.00 | 0.00 | 0.00 | 0.00 | 2.202 | 0.000 | 0.00 | 14.1 |
| 0.5 | 4.96 | 4.86 | 4.81 | 0.16 | -0.02 | -0.02 | 0.00 | 0.00 | 0.00 | 0.00 | 0.00 | 0.00 | 2.208 | 0.000 | 0.00 | 14.2 |
| 1.0 | 5.06 | 4.95 | 4.90 | 0.17 | -0.02 | -0.02 | 0.00 | 0.00 | 0.00 | 0.00 | 0.00 | 0.00 | 2.229 | 0.000 | 0.00 | 14.5 |
| 1.5 | 5.23 | 5.11 | 5.05 | 0.19 | -0.02 | -0.02 | 0.00 | 0.00 | 0.00 | 0.00 | 0.00 | 0.00 | 2.266 | 0.000 | 0.00 | 15.0 |
| 2.0 | 5.53 | 5.38 | 5.30 | 0.23 | -0.02 | -0.03 | 0.00 | 0.00 | 0.00 | 0.00 | 0.00 | 0.00 | 2.325 | 0.000 | 0.00 | 15.9 |
| 2.1 | 5.61 | 5.45 | 5.37 | 0.25 | -0.02 | -0.03 | 0.00 | 0.00 | 0.00 | 0.00 | 0.00 | 0.00 | 2.340 | 0.000 | 0.00 | 16.1 |
| 2.2 | 5.70 | 5.53 | 5.44 | 0.26 | -0.02 | -0.03 | 0.00 | 0.00 | 0.00 | 0.00 | 0.00 | 0.00 | 2.357 | 0.000 | 0.00 | 16.3 |
| 2.3 | 5.80 | 5.62 | 5.52 | 0.28 | -0.02 | -0.03 | 0.00 | 0.00 | 0.00 | 0.00 | 0.00 | 0.00 | 2.376 | 0.000 | 0.00 | 16.6 |
| 2.4 | 5.92 | 5.72 | 5.61 | 0.30 | -0.02 | -0.03 | 0.00 | 0.00 | 0.00 | 0.00 | 0.00 | 0.00 | 2.398 | 0.000 | 0.00 | 16.9 |
| 2.5 | 6.05 | 5.83 | 5.71 | 0.33 | -0.03 | -0.03 | 0.00 | 0.00 | 0.00 | 0.00 | 0.00 | 0.00 | 2.421 | 0.000 | 0.00 | 17.2 |
| 2.6 | 6.20 | 5.96 | 5.82 | 0.37 | -0.03 | -0.03 | 0.00 | 0.00 | 0.00 | 0.00 | 0.00 | 0.00 | 2.448 | 0.000 | 0.00 | 17.6 |
| 2.7 | 6.39 | 6.11 | 5.94 | 0.42 | -0.03 | -0.03 | 0.00 | 0.00 | 0.00 | 0.00 | 0.00 | 0.00 | 2.479 | 0.000 | 0.00 | 18.1 |
| 2.8 | 6.62 | 6.29 | 6.09 | 0.49 | -0.03 | -0.03 | 0.00 | 0.00 | 0.00 | 0.00 | 0.00 | 0.00 | 2.517 | 0.000 | 0.00 | 18.6 |
| 2.9 | 6.96 | 6.54 | 6.26 | 0.62 | -0.02 | -0.03 | 0.00 | 0.00 | 0.00 | 0.00 | 0.00 | 0.00 | 2.566 | 0.000 | 0.00 | 19.2 |
| 3.0 | 7.65 | 7.00 | 6.48 | 0.97 | -0.01 | -0.03 | 0.23 | 0.15 | 0.01 | 0.17 | 0.01 | 0.01 | 2.653 | 0.024 | 0.74 | 20.4 |
| 3.1 | 7.52 | 7.02 | 6.75 | 0.68 | -0.02 | -0.03 | 0.79 | 0.44 | 0.06 | 0.51 | 0.01 | -0.01 | 2.665 | 0.081 | 2.53 | 20.7 |
| 3.2 | 7.78 | 7.22 | 7.02 | 0.72 | -0.01 | -0.01 | 1.45 | 0.83 | 0.26 | 0.82 | 0.04 | 0.02 | 2.714 | 0.156 | 5.07 | 21.5 |
| 3.3 | 7.41 | 7.19 | 7.19 | 0.36 | -0.04 | -0.02 | 1.53 | 0.89 | 0.43 | 0.81 | 0.03 | 0.02 | 2.701 | 0.175 | 5.86 | 21.4 |
| 3.4 | 7.30 | 7.13 | 7.16 | 0.21 | -0.12 | -0.11 | 1.62 | 0.79 | 0.56 | 0.66 | 0.05 | 0.07 | 2.689 | 0.184 | 6.33 | 21.3 |
| 3.5 | 7.56 | 7.66 | 7.49 | 0.43 | -0.10 | -0.10 | 1.54 | 0.80 | 0.51 | 0.56 | 0.02 | 0.02 | 2.757 | 0.173 | 6.12 | 22.1 |
| 3.6 | 8.03 | 8.22 | 7.75 | 0.60 | -0.11 | -0.10 | 2.09 | 1.36 | 0.49 | 1.13 | -0.04 | 0.01 | 2.838 | 0.231 | 8.43 | 23.4 |
| 3.7 | 8.19 | 8.46 | 8.49 | 0.41 | -0.12 | -0.17 | 1.95 | 1.61 | 0.54 | 1.12 | -0.07 | -0.08 | 2.904 | 0.236 | 8.84 | 24.2 |
| 3.8 | 8.11 | 8.26 | 9.20 | -0.30 | -0.01 | -0.02 | 2.80 | 2.46 | 1.09 | 1.58 | 0.00 | -0.06 | 2.942 | 0.360 | 13.85 | 25.4 |
| 3.9 | 8.26 | 8.44 | 9.56 | -0.37 | 0.00 | 0.00 | 3.14 | 2.56 | 2.03 | 1.34 | -0.04 | -0.07 | 2.990 | 0.431 | 17.03 | 26.0 |
| 4.0 | 7.78 | 8.14 | 9.21 | -0.85 | -0.20 | 0.00 | 3.24 | 2.90 | 2.91 | 0.78 | -0.06 | 0.01 | 2.939 | 0.513 | 20.80 | 25.6 |
| 4.1 | 7.88 | 8.22 | 9.76 | -0.87 | -0.04 | -0.19 | 3.84 | 3.09 | 3.07 | 1.17 | -0.47 | 0.01 | 2.989 | 0.558 | 23.19 | 26.6 |
| 4.2 | 7.79 | 8.61 | 10.32 | -1.26 | 0.16 | -0.07 | 3.72 | 3.66 | 4.08 | 0.34 | -0.18 | -0.06 | 3.049 | 0.627 | 26.67 | 27.3 |
| 4.3 | 8.06 | 8.57 | 10.44 | -1.44 | 0.24 | -0.34 | 4.13 | 4.23 | 5.79 | -0.14 | 0.39 | -0.74 | 3.099 | 0.761 | 33.16 | 28.5 |
| 4.4 | 8.49 | 8.96 | 8.51 | -0.76 | -0.05 | 0.33 | 5.13 | 4.45 | 7.45 | -0.31 | 0.07 | 0.07 | 3.083 | 0.921 | 41.08 | 29.7 |
| 4.5 | 8.11 | 8.05 | 6.76 | -0.37 | -0.07 | 0.18 | 5.29 | 5.36 | 6.83 | -0.19 | 0.30 | 0.08 | 2.937 | 0.992 | 45.24 | 28.9 |
| 4.6 | 8.57 | 9.19 | 7.40 | -0.59 | -0.19 | 0.08 | 6.22 | 6.79 | 5.90 | 0.11 | 0.01 | 0.17 | 3.072 | 1.026 | 47.83 | 30.3 |
| 4.7 | 6.83 | 6.56 | 8.22 | -0.02 | -0.59 | -0.28 | 7.41 | 7.88 | 8.29 | -0.65 | -0.09 | -0.27 | 2.989 | 1.315 | 62.63 | 32.2 |
| 4.8 | 6.41 | 7.43 | 6.75 | -0.27 | 0.20 | 0.16 | 6.93 | 6.86 | 9.14 | -0.21 | -0.22 | -0.44 | 2.926 | 1.306 | 63.51 | 31.6 |
| 4.9 | 6.51 | 6.11 | 4.54 | 0.19 | -0.12 | -0.30 | 7.09 | 7.74 | 7.16 | 0.04 | -0.08 | 0.16 | 2.740 | 1.338 | 66.45 | 30.6 |
| 5.0 | 6.07 | 6.55 | 4.69 | -0.51 | -0.07 | -0.20 | 7.01 | 6.48 | 7.44 | 0.43 | -0.19 | -0.32 | 2.722 | 1.281 | 64.94 | 29.9 |
| 5.1 | 5.78 | 5.55 | 4.89 | -0.36 | -0.09 | -0.09 | 7.87 | 7.67 | 7.82 | 0.34 | -0.51 | -0.29 | 2.728 | 1.427 | 73.76 | 31.5 |
| 5.2 | 5.19 | 5.96 | 4.14 | -1.54 | -0.06 | -0.39 | 8.19 | 7.95 | 7.26 | -0.22 | -0.14 | 0.18 | 2.685 | 1.453 | 76.57 | 31.8 |
| 5.3 | 4.10 | 5.26 | 4.55 | -0.78 | 0.12 | -0.26 | 9.53 | 9.70 | 7.53 | -1.43 | -0.33 | -0.47 | 2.710 | 1.646 | 88.41 | 34.0 |
| 5.4 | 2.79 | 3.08 | 2.97 | 0.01 | -0.07 | -0.18 | 7.83 | 8.17 | 7.87 | -0.37 | -0.32 | -0.36 | 2.391 | 1.664 | 91.09 | 32.9 |
| 5.5 | 3.02 | 3.50 | 2.33 | 0.06 | -0.04 | 0.29 | 7.75 | 7.94 | 8.00 | -0.30 | -0.10 | -0.41 | 2.385 | 1.655 | 92.26 | 32.8 |
| 5.6 | 2.22 | 2.25 | 2.19 | -0.15 | 0.29 | -0.05 | 7.52 | 8.33 | 7.00 | 0.00 | 0.00 | -0.38 | 2.253 | 1.690 | 95.94 | 32.9 |
| 5.7 | 1.77 | 2.05 | 2.24 | -0.28 | -0.15 | 0.51 | 7.12 | 7.28 | 7.55 | -0.15 | 0.01 | -0.02 | 2.192 | 1.668 | 96.38 | 32.5 |
| 5.8 | 1.44 | 1.09 | 1.23 | -0.15 | 0.39 | 0.05 | 6.49 | 7.80 | 6.75 | -0.34 | -0.20 | 0.15 | 2.047 | 1.713 | 100.69 | 32.9 |
| 5.9 | 1.65 | 1.33 | 1.55 | -0.03 | 0.27 | 0.19 | 6.39 | 6.65 | 6.70 | -0.69 | 0.32 | -0.05 | 2.033 | 1.619 | 96.81 | 31.1 |
| 6.0 | 1.25 | 0.90 | 1.02 | 0.04 | -0.27 | 0.20 | 6.64 | 6.86 | 6.35 | -0.85 | -0.03 | 0.09 | 1.970 | 1.680 | 102.16 | 32.2 |
| 6.1 | 0.95 | 0.88 | 0.91 | 0.35 | 0.08 | 0.36 | 5.76 | 5.92 | 5.78 | -0.58 | -0.17 | 0.14 | 1.844 | 1.577 | 97.53 | 30.2 |
| 6.2 | 1.27 | 0.54 | 0.95 | 0.31 | -0.11 | -0.08 | 5.50 | 5.54 | 5.43 | -0.20 | 0.18 | 0.21 | 1.801 | 1.524 | 95.78 | 29.2 |
| 6.3 | 1.21 | 1.02 | 1.15 | 0.57 | -0.07 | 0.11 | 5.56 | 5.26 | 4.87 | -0.32 | 0.13 | -0.23 | 1.800 | 1.453 | 92.76 | 27.7 |
| 6.4 | 1.14 | 0.78 | 1.13 | 0.47 | -0.16 | -0.12 | 5.56 | 5.26 | 5.59 | -0.23 | -0.27 | -0.04 | 1.814 | 1.508 | 97.80 | 28.9 |
| 6.5 | 0.92 | 0.93 | 0.88 | 0.80 | 0.02 | -0.04 | 4.72 | 4.88 | 4.85 | -0.05 | 0.01 | -0.06 | 1.706 | 1.412 | 93.05 | 27.1 |
| 6.6 | 0.80 | 0.60 | 1.06 | 0.44 | 0.00 | -0.04 | 5.14 | 4.82 | 4.61 | 0.60 | -0.18 | -0.19 | 1.695 | 1.433 | 95.88 | 27.4 |
| 6.7 | 0.80 | 1.08 | 1.17 | 0.31 | 0.22 | 0.14 | 4.64 | 4.80 | 4.59 | 0.16 | -0.09 | -0.09 | 1.703 | 1.373 | 93.26 | 26.0 |
| 6.8 | 0.90 | 0.84 | 0.89 | 0.15 | -0.06 | 0.09 | 4.78 | 4.47 | 4.49 | 0.34 | 0.03 | 0.06 | 1.664 | 1.376 | 94.86 | 26.0 |
| 6.9 | 0.90 | 0.89 | 1.17 | 0.24 | -0.15 | -0.12 | 4.43 | 4.29 | 3.89 | 0.37 | 0.00 | 0.15 | 1.629 | 1.291 | 90.26 | 24.0 |
| 7.0 | 1.19 | 0.94 | 1.33 | 0.22 | -0.16 | -0.09 | 4.25 | 4.14 | 4.27 | 0.39 | -0.10 | -0.26 | 1.663 | 1.269 | 90.05 | 23.6 |
| 7.1 | 0.98 | 0.77 | 1.31 | 0.11 | -0.06 | -0.02 | 4.45 | 4.24 | 4.04 | 0.40 | -0.22 | -0.14 | 1.640 | 1.293 | 93.07 | 24.1 |
| 7.2 | 1.31 | 1.06 | 1.30 | 0.05 | 0.03 | 0.10 | 4.89 | 4.29 | 4.52 | 0.43 | -0.25 | -0.16 | 1.725 | 1.324 | 96.59 | 24.8 |
| 7.3 | 0.68 | 0.88 | 1.07 | 0.07 | 0.17 | 0.19 | 4.28 | 4.43 | 4.41 | 0.35 | -0.30 | -0.28 | 1.634 | 1.339 | 99.04 | 25.1 |
| 7.4 | 1.00 | 0.97 | 1.31 | -0.08 | 0.36 | 0.40 | 4.58 | 4.21 | 4.62 | 0.44 | -0.18 | -0.03 | 1.688 | 1.324 | 99.34 | 24.9 |
| 7.5 | 0.73 | 1.01 | 0.98 | -0.20 | 0.28 | 0.11 | 4.60 | 4.40 | 4.66 | 0.40 | 0.13 | 0.18 | 1.666 | 1.367 | 103.89 | 25.8 |
| 7.6 | 0.45 | 0.54 | 0.94 | -0.39 | 0.10 | 0.01 | 4.72 | 4.63 | 4.52 | 0.36 | 0.02 | 0.07 | 1.630 | 1.418 | 109.27 | 27.0 |
| 7.7 | 0.74 | 0.68 | 0.93 | -0.32 | 0.23 | 0.15 | 4.18 | 4.20 | 4.40 | 0.19 | -0.12 | 0.02 | 1.599 | 1.332 | 103.92 | 25.1 |
| 7.8 | 0.33 | 0.39 | 0.68 | -0.45 | 0.21 | 0.21 | 4.11 | 4.19 | 4.59 | 0.20 | 0.01 | 0.11 | 1.548 | 1.388 | 109.76 | 26.6 |
| 7.9 | 0.59 | 0.68 | 0.82 | -0.58 | 0.16 | 0.01 | 4.41 | 4.22 | 4.69 | -0.15 | 0.15 | -0.04 | 1.611 | 1.378 | 110.34 | 26.3 |
| 8.0 | 0.63 | 0.97 | 0.45 | -0.29 | 0.05 | 0.10 | 4.28 | 4.13 | 4.58 | -0.10 | -0.08 | 0.10 | 1.591 | 1.360 | 110.29 | 25.7 |
| 8.1 | 0.31 | 0.37 | 0.32 | -0.30 | 0.21 | -0.07 | 4.16 | 4.55 | 4.73 | -0.33 | 0.09 | 0.07 | 1.553 | 1.443 | 118.43 | 27.9 |
| 8.2 | 0.14 | 0.12 | 0.03 | 0.12 | -0.01 | -0.12 | 4.30 | 4.55 | 4.08 | -0.18 | 0.20 | -0.04 | 1.484 | 1.452 | 120.68 | 28.3 |
| 8.3 | 0.07 | -0.32 | 0.13 | 0.03 | 0.01 | 0.10 | 4.15 | 3.97 | 4.09 | -0.08 | 0.08 | 0.00 | 1.419 | 1.433 | 120.59 | 28.3 |
| 8.4 | -0.04 | 0.15 | 0.01 | 0.04 | 0.04 | 0.20 | 4.04 | 4.06 | 4.47 | 0.02 | 0.06 | 0.02 | 1.454 | 1.441 | 122.64 | 28.2 |
| 8.5 | 0.12 | 0.06 | -0.28 | -0.04 | 0.18 | 0.06 | 4.05 | 3.54 | 4.02 | 0.00 | 0.02 | 0.12 | 1.385 | 1.397 | 120.36 | 27.5 |
| 8.6 | 0.04 | 0.01 | -0.35 | -0.10 | 0.08 | 0.05 | 3.73 | 3.70 | 3.69 | -0.06 | 0.19 | 0.00 | 1.343 | 1.379 | 120.24 | 27.4 |
| 8.7 | -0.20 | 0.08 | -0.11 | 0.01 | 0.04 | 0.10 | 3.94 | 3.94 | 3.89 | -0.09 | 0.01 | -0.03 | 1.387 | 1.415 | 124.75 | 28.0 |
| 8.8 | -0.44 | -0.20 | -0.18 | 0.10 | 0.08 | 0.08 | 3.67 | 3.75 | 3.68 | 0.02 | 0.08 | 0.27 | 1.311 | 1.412 | 125.92 | 28.6 |
| 8.9 | -0.16 | -0.07 | -0.35 | 0.08 | -0.01 | 0.03 | 3.32 | 3.57 | 3.60 | -0.01 | 0.01 | 0.20 | 1.286 | 1.359 | 122.58 | 27.3 |
| 9.0 | -0.15 | -0.22 | -0.06 | -0.03 | 0.02 | 0.08 | 3.68 | 3.45 | 3.56 | -0.01 | 0.02 | 0.12 | 1.308 | 1.361 | 124.19 | 27.2 |
| 9.1 | -0.26 | 0.13 | -0.40 | -0.16 | 0.05 | -0.15 | 3.64 | 3.92 | 3.68 | 0.34 | 0.04 | -0.07 | 1.337 | 1.401 | 129.21 | 28.0 |
| 9.2 | -0.51 | -0.27 | -0.26 | -0.05 | -0.09 | -0.01 | 3.62 | 3.77 | 3.57 | 0.00 | 0.05 | 0.05 | 1.288 | 1.416 | 132.08 | 28.9 |
| 9.3 | -0.48 | -0.66 | -0.59 | -0.14 | 0.03 | 0.06 | 3.49 | 3.35 | 3.53 | 0.17 | 0.14 | 0.02 | 1.210 | 1.428 | 134.62 | 30.1 |
| 9.4 | -0.66 | -0.55 | -0.38 | -0.14 | -0.04 | 0.07 | 3.41 | 3.42 | 3.30 | 0.00 | 0.16 | 0.10 | 1.202 | 1.405 | 133.83 | 29.5 |
| 9.5 | -0.62 | -0.61 | -0.68 | -0.19 | -0.02 | 0.01 | 3.44 | 3.45 | 3.44 | -0.02 | 0.13 | 0.16 | 1.197 | 1.439 | 138.59 | 30.6 |
| 9.6 | -0.66 | -0.76 | -0.65 | -0.09 | -0.01 | -0.09 | 3.39 | 3.23 | 3.10 | -0.02 | 0.11 | 0.07 | 1.145 | 1.415 | 137.64 | 30.6 |
| 9.7 | -0.89 | -0.68 | -0.69 | -0.21 | -0.04 | -0.10 | 2.90 | 2.88 | 2.96 | -0.14 | -0.02 | -0.08 | 1.062 | 1.372 | 134.87 | 30.9 |
| 9.8 | -0.95 | -0.67 | -0.82 | -0.15 | -0.06 | 0.13 | 2.91 | 2.90 | 2.81 | -0.07 | 0.09 | 0.03 | 1.042 | 1.378 | 136.84 | 31.4 |
| 9.9 | -0.92 | -0.68 | -0.63 | -0.08 | -0.15 | -0.12 | 2.94 | 3.06 | 2.82 | -0.10 | -0.07 | 0.15 | 1.070 | 1.375 | 137.93 | 30.7 |
| 10.0 | -0.82 | -0.70 | -0.58 | -0.09 | 0.09 | 0.02 | 2.72 | 2.83 | 2.95 | -0.15 | -0.02 | 0.00 | 1.053 | 1.345 | 136.30 | 30.2 |
| 10.1 | -0.96 | -0.77 | -0.85 | -0.06 | -0.02 | -0.06 | 2.67 | 2.83 | 2.92 | -0.07 | -0.01 | -0.04 | 1.018 | 1.378 | 141.05 | 31.9 |
| 10.2 | -0.95 | -1.02 | -0.95 | 0.01 | 0.05 | 0.06 | 2.50 | 2.88 | 2.71 | -0.01 | 0.06 | -0.11 | 0.973 | 1.386 | 143.25 | 33.1 |
| 10.3 | -1.03 | -1.09 | -0.99 | 0.01 | 0.00 | 0.02 | 2.39 | 2.47 | 2.50 | -0.05 | 0.02 | 0.02 | 0.902 | 1.361 | 142.06 | 34.0 |
| 10.4 | -0.86 | -1.04 | -0.95 | -0.10 | -0.05 | -0.02 | 2.32 | 2.41 | 2.45 | -0.09 | 0.09 | -0.04 | 0.901 | 1.328 | 139.98 | 33.0 |
| 10.5 | -0.90 | -0.88 | -0.88 | 0.04 | -0.02 | 0.06 | 2.41 | 2.25 | 2.29 | -0.05 | 0.06 | -0.02 | 0.893 | 1.298 | 138.09 | 32.2 |
| 10.6 | -0.90 | -0.98 | -0.94 | 0.01 | -0.01 | 0.03 | 2.28 | 2.21 | 2.30 | -0.05 | -0.06 | 0.02 | 0.870 | 1.302 | 139.92 | 33.0 |
| 10.7 | -0.94 | -0.88 | -0.99 | -0.08 | -0.02 | -0.06 | 1.98 | 2.03 | 2.14 | 0.00 | 0.11 | 0.07 | 0.812 | 1.262 | 136.90 | 33.4 |
| 10.8 | -0.87 | -0.82 | -0.99 | -0.07 | -0.13 | -0.01 | 1.99 | 2.03 | 1.89 | -0.08 | 0.10 | 0.03 | 0.797 | 1.237 | 135.37 | 33.0 |
| 10.9 | -0.83 | -0.86 | -0.90 | 0.00 | -0.11 | -0.04 | 1.88 | 1.99 | 1.86 | -0.25 | -0.04 | 0.00 | 0.785 | 1.216 | 134.32 | 32.8 |
| 11.0 | -0.76 | -0.90 | -0.84 | 0.15 | -0.02 | 0.03 | 1.70 | 1.81 | 1.72 | 0.02 | 0.00 | 0.02 | 0.741 | 1.176 | 131.11 | 32.8 |
| 11.1 | -0.72 | -0.96 | -0.73 | 0.06 | -0.07 | -0.05 | 1.81 | 1.77 | 1.62 | 0.05 | 0.03 | -0.05 | 0.744 | 1.164 | 130.95 | 32.3 |
| 11.2 | -0.77 | -0.74 | -0.63 | 0.04 | 0.00 | -0.02 | 1.65 | 1.58 | 1.60 | 0.04 | -0.05 | -0.02 | 0.724 | 1.111 | 126.17 | 31.2 |
| 11.3 | -0.76 | -0.58 | -0.69 | -0.04 | 0.00 | 0.12 | 1.64 | 1.69 | 1.57 | 0.10 | -0.10 | -0.04 | 0.738 | 1.105 | 126.61 | 30.5 |
| 11.4 | -0.67 | -0.68 | -0.62 | -0.08 | 0.06 | 0.01 | 1.50 | 1.59 | 1.58 | 0.07 | 0.03 | 0.04 | 0.718 | 1.084 | 125.30 | 30.4 |
| 11.5 | -0.78 | -0.66 | -0.56 | -0.04 | 0.00 | -0.01 | 1.58 | 1.51 | 1.55 | -0.01 | 0.03 | 0.03 | 0.713 | 1.084 | 126.31 | 30.6 |
| 11.6 | -0.56 | -0.69 | -0.56 | -0.04 | 0.01 | -0.01 | 1.37 | 1.51 | 1.49 | 0.04 | 0.02 | 0.05 | 0.698 | 1.045 | 122.90 | 29.8 |
| 11.7 | -0.59 | -0.56 | -0.60 | -0.05 | 0.02 | -0.07 | 1.43 | 1.33 | 1.43 | 0.01 | -0.03 | -0.01 | 0.683 | 1.023 | 121.34 | 29.6 |
| 11.8 | -0.46 | -0.49 | -0.46 | -0.08 | 0.01 | -0.01 | 1.32 | 1.40 | 1.34 | -0.07 | 0.00 | 0.00 | 0.694 | 0.976 | 116.68 | 27.5 |
| 11.9 | -0.56 | -0.55 | -0.44 | -0.04 | 0.03 | 0.00 | 1.33 | 1.33 | 1.40 | -0.03 | -0.02 | -0.03 | 0.683 | 0.991 | 119.52 | 28.4 |
| 12.0 | -0.45 | -0.42 | -0.41 | -0.07 | 0.05 | 0.02 | 1.35 | 1.30 | 1.36 | -0.05 | -0.01 | 0.02 | 0.698 | 0.957 | 116.36 | 26.5 |
| 12.1 | -0.46 | -0.49 | -0.44 | -0.08 | 0.06 | 0.00 | 1.35 | 1.30 | 1.33 | -0.04 | 0.03 | 0.02 | 0.685 | 0.967 | 118.63 | 27.5 |
| 12.2 | -0.45 | -0.38 | -0.33 | -0.05 | -0.03 | 0.02 | 1.28 | 1.32 | 1.28 | -0.05 | 0.06 | 0.03 | 0.693 | 0.931 | 115.13 | 25.8 |
| 12.3 | -0.47 | -0.38 | -0.34 | -0.05 | -0.02 | -0.03 | 1.21 | 1.24 | 1.24 | -0.03 | 0.00 | -0.01 | 0.669 | 0.921 | 114.76 | 26.4 |
| 12.4 | -0.42 | -0.39 | -0.32 | -0.08 | 0.00 | 0.00 | 1.19 | 1.27 | 1.28 | -0.08 | 0.00 | 0.02 | 0.680 | 0.917 | 115.30 | 26.0 |
| 12.5 | -0.40 | -0.40 | -0.31 | -0.02 | 0.01 | 0.05 | 1.12 | 1.11 | 1.23 | -0.03 | 0.00 | 0.04 | 0.648 | 0.890 | 112.77 | 26.2 |
| 12.6 | -0.38 | -0.34 | -0.33 | -0.06 | -0.03 | -0.04 | 1.04 | 1.16 | 1.19 | -0.06 | 0.05 | 0.03 | 0.645 | 0.875 | 111.78 | 25.8 |
| 12.7 | -0.26 | -0.27 | -0.27 | -0.03 | 0.00 | -0.02 | 1.00 | 1.06 | 1.16 | -0.08 | -0.01 | -0.04 | 0.647 | 0.828 | 106.55 | 24.0 |
| 12.8 | -0.32 | -0.33 | -0.32 | 0.00 | 0.01 | 0.00 | 1.08 | 1.08 | 1.20 | -0.09 | 0.00 | 0.00 | 0.649 | 0.863 | 111.94 | 25.2 |
| 12.9 | -0.20 | -0.24 | -0.31 | 0.02 | -0.02 | 0.02 | 1.01 | 1.10 | 1.15 | -0.06 | 0.00 | 0.03 | 0.656 | 0.825 | 107.91 | 23.4 |
| 13.0 | -0.23 | -0.28 | -0.30 | 0.03 | -0.04 | -0.01 | 1.04 | 1.01 | 1.09 | -0.03 | -0.01 | 0.04 | 0.637 | 0.821 | 108.17 | 24.0 |
| 13.5 | -0.11 | -0.12 | -0.13 | 0.04 | 0.00 | 0.02 | 0.92 | 0.97 | 0.88 | -0.03 | -0.02 | 0.00 | 0.638 | 0.725 | 99.24 | 20.5 |
| 14.0 | 0.13 | 0.07 | 0.10 | 0.01 | -0.02 | 0.02 | 0.91 | 0.93 | 0.93 | -0.09 | -0.01 | 0.00 | 0.718 | 0.644 | 91.32 | 14.7 |
| 14.5 | 0.06 | 0.04 | 0.03 | 0.02 | 0.02 | -0.02 | 0.99 | 0.97 | 0.88 | 0.02 | -0.01 | 0.00 | 0.704 | 0.673 | 98.95 | 16.2 |
| 15.0 | 0.04 | 0.00 | 0.04 | -0.04 | 0.01 | -0.01 | 0.95 | 0.93 | 0.88 | 0.00 | 0.01 | -0.01 | 0.689 | 0.668 | 101.59 | 16.5 |
| 15.5 | -0.10 | -0.08 | -0.06 | -0.02 | -0.01 | 0.00 | 0.88 | 0.88 | 0.85 | -0.01 | 0.01 | 0.01 | 0.631 | 0.689 | 108.21 | 19.5 |
| 16.0 | 0.02 | 0.04 | 0.04 | 0.01 | 0.01 | 0.00 | 0.70 | 0.73 | 0.72 | -0.03 | -0.01 | 0.02 | 0.614 | 0.586 | 94.99 | 16.7 |
| 16.5 | 0.07 | 0.09 | 0.15 | -0.03 | 0.00 | 0.00 | 0.60 | 0.63 | 0.65 | -0.01 | 0.00 | 0.00 | 0.608 | 0.516 | 86.22 | 14.8 |
| 17.0 | 0.14 | 0.12 | 0.15 | -0.02 | -0.02 | 0.00 | 0.55 | 0.60 | 0.67 | -0.05 | 0.01 | 0.02 | 0.615 | 0.493 | 84.95 | 13.8 |
| 17.5 | 0.23 | 0.23 | 0.17 | -0.01 | 0.00 | -0.01 | 0.53 | 0.53 | 0.58 | -0.03 | 0.00 | -0.01 | 0.631 | 0.433 | 76.80 | 11.4 |
| 18.0 | 0.22 | 0.20 | 0.13 | -0.01 | 0.01 | 0.02 | 0.62 | 0.60 | 0.67 | 0.02 | 0.03 | 0.00 | 0.647 | 0.485 | 88.41 | 12.2 |
| 18.5 | 0.22 | 0.20 | 0.23 | 0.03 | -0.01 | -0.03 | 0.52 | 0.47 | 0.52 | 0.00 | 0.00 | -0.02 | 0.619 | 0.407 | 76.23 | 11.2 |
| 19.0 | 0.20 | 0.21 | 0.24 | 0.00 | 0.01 | -0.01 | 0.47 | 0.43 | 0.44 | 0.00 | -0.01 | 0.00 | 0.597 | 0.374 | 72.11 | 11.3 |
| 19.5 | 0.29 | 0.28 | 0.28 | 0.01 | 0.01 | -0.01 | 0.46 | 0.44 | 0.42 | 0.00 | 0.00 | -0.02 | 0.635 | 0.345 | 68.27 | 9.0 |
| 20.0 | 0.32 | 0.31 | 0.32 | -0.04 | 0.01 | -0.02 | 0.39 | 0.42 | 0.41 | 0.00 | 0.00 | 0.01 | 0.644 | 0.316 | 64.01 | 8.1 |
| 20.5 | 0.32 | 0.29 | 0.32 | 0.00 | 0.00 | 0.00 | 0.34 | 0.35 | 0.37 | -0.01 | 0.00 | 0.01 | 0.624 | 0.283 | 58.81 | 8.2 |
| 21.0 | 0.34 | 0.34 | 0.35 | 0.01 | 0.00 | 0.00 | 0.31 | 0.29 | 0.32 | 0.00 | 0.00 | -0.01 | 0.637 | 0.242 | 51.61 | 7.0 |
| 21.5 | 0.39 | 0.40 | 0.39 | 0.01 | 0.00 | -0.01 | 0.29 | 0.29 | 0.31 | 0.00 | 0.01 | 0.00 | 0.666 | 0.224 | 48.73 | 5.7 |
| 22.0 | 0.41 | 0.41 | 0.40 | 0.00 | 0.00 | 0.00 | 0.26 | 0.28 | 0.27 | 0.00 | 0.00 | 0.00 | 0.670 | 0.200 | 44.56 | 5.3 |
| 22.5 | 0.45 | 0.44 | 0.43 | 0.00 | 0.00 | 0.00 | 0.26 | 0.25 | 0.26 | 0.00 | 0.00 | 0.00 | 0.688 | 0.185 | 42.14 | 4.6 |
| 23.0 | 0.47 | 0.47 | 0.45 | 0.01 | 0.00 | 0.00 | 0.24 | 0.24 | 0.25 | 0.00 | 0.00 | 0.00 | 0.702 | 0.173 | 40.25 | 4.1 |
| 23.5 | 0.50 | 0.48 | 0.48 | 0.00 | 0.00 | 0.00 | 0.23 | 0.23 | 0.23 | 0.00 | 0.00 | 0.00 | 0.716 | 0.162 | 38.64 | 3.6 |
| 24.0 | 0.49 | 0.50 | 0.50 | 0.00 | 0.01 | 0.00 | 0.23 | 0.23 | 0.20 | 0.01 | 0.01 | 0.00 | 0.721 | 0.152 | 36.92 | 3.4 |
| 24.5 | 0.52 | 0.53 | 0.53 | 0.00 | 0.00 | 0.00 | 0.22 | 0.22 | 0.20 | 0.00 | 0.01 | 0.00 | 0.739 | 0.144 | 35.75 | 2.9 |
| 25.0 | 0.53 | 0.53 | 0.54 | 0.01 | 0.00 | 0.00 | 0.19 | 0.20 | 0.20 | 0.00 | 0.01 | 0.00 | 0.742 | 0.133 | 33.68 | 2.8 |

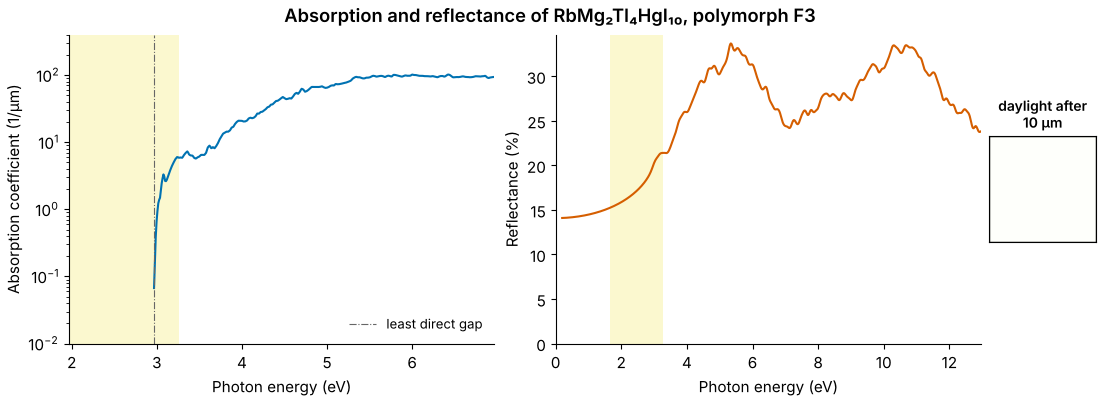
The absorption coefficient of the mean permittivity (left), and the reflectance face on as a mean over polarisations, smoothed by 0.05 eV (middle), moved up by 0.38 eV to HSE06's gap. Yellow marks the visible range. The square is the colour of daylight after 10 µm of the crystal, with no loss to reflection.

Daylight that has passed 10 µm of the crystal has the CIELAB coordinates L* 100, a* -1, b* 2, which is colourless. With no shift it has L* 99, a* -27, b* 90, which is yellow. Daylight and the eye are the CIE's standards, D65 and the observer of 1931. Excitons, which are left out, absorb below the gap, and so could colour it.

These are the most prominent peaks of the mean ε₂ between bands below 13 eV, after smoothing by 0.1 eV. The shares are those of the transitions within 0.25 eV of each, by the shells on which they start and end.

| Energy (eV) | ε₂ | Largest shares |
| --- | --- | --- |
| 5.34 | 8.23 | I p → Tl p 46% and I p → I p 16% |

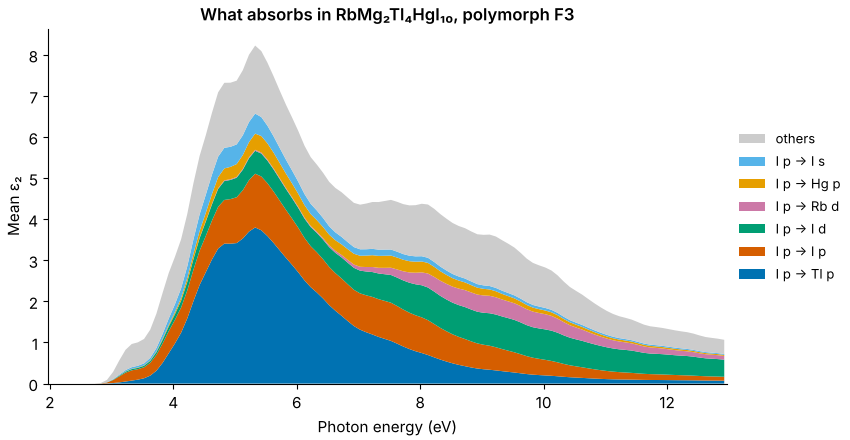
The mean ε₂, moved up by 0.38 eV to HSE06's gap, smoothed by 0.1 eV and split by the shells on which its transitions start and end. The shares are those at the coarser mesh's points, by the states' weights in the atoms' spheres.

#### Energy loss and films

A fast electron loses energy in proportion to −Im(1/ε), which peaks at a plasmon, where ε₁ passes through zero. A peak at which ε₁ stays far from zero comes from transitions between bands, and the main plasmon can lie above the range shown. Local fields, which are left out, move such peaks, and transitions above 30 eV count here only by their static part.

A free-standing film of thickness d passes the share |(1 − r²) e^(iδ) / (1 − r² e^(2iδ))|² of the light, with r = (√ε − 1)/(√ε + 1) and δ = 2π √ε d/λ. The table gives it in %, for the mean permittivity.

| Wavelength (nm) | 50 nm | 200 nm | 1000 nm |
| --- | --- | --- | --- |
| 193 | 0.5 | 0.0 | 0.0 |
| 248 | 2.4 | 0.0 | 0.0 |
| 355 | 47.9 | 20.0 | 0.1 |
| 405 | 45.4 | 32.1 | 4.4 |
| 486 | 49.4 | 100.0 | 99.7 |
| 589 | 54.8 | 54.2 | 97.8 |
| 656 | 58.7 | 55.3 | 98.6 |
| 1064 | 76.8 | 84.5 | 77.1 |
| 1550 | 87.1 | 57.4 | 88.0 |
| 2500 | 94.5 | 61.8 | 74.3 |

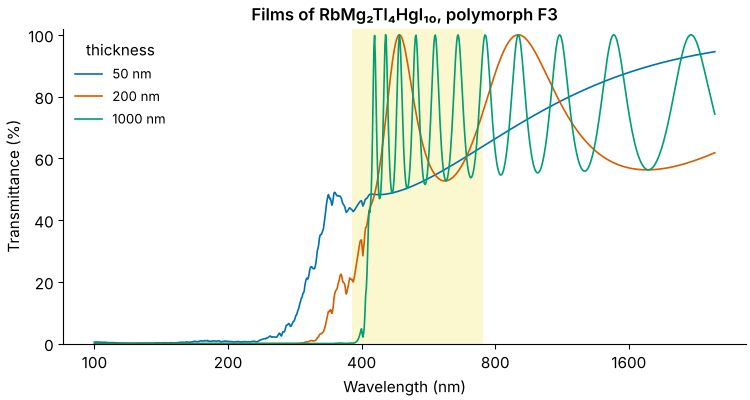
The transmittance of free-standing films of fine grains, with their interference fringes, moved up by 0.38 eV to HSE06's gap. Yellow marks the visible range.

#### Refractive index

Under the gap the principal indices are the roots of the tensor's eigenvalues, and the birefringence is the greatest less the least. The lattice's part, which lowers the index in the infrared, is left out.

| Wavelength (nm) | Least | Middle | Greatest | Mean | Birefringence |
| --- | --- | --- | --- | --- | --- |
| 486 | 2.375 | 2.400 | 2.526 | 2.434 | 0.152 |
| 589 | 2.297 | 2.317 | 2.408 | 2.341 | 0.111 |
| 656 | 2.269 | 2.288 | 2.370 | 2.309 | 0.101 |
| 1064 | 2.206 | 2.222 | 2.288 | 2.238 | 0.082 |
| 1550 | 2.188 | 2.203 | 2.265 | 2.218 | 0.077 |
| 2500 | 2.178 | 2.193 | 2.253 | 2.208 | 0.075 |
| 5000 | 2.174 | 2.188 | 2.247 | 2.203 | 0.074 |

The Abbe number is (n₅₈₉ − 1)/(n₄₈₆ − n₆₅₆) = 1.3407/0.12464 = 11. Infrared phonons and excitons, which are missing, would both lower it.

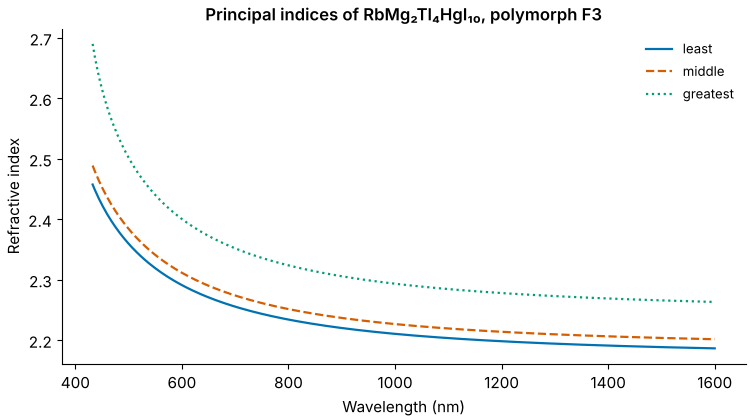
The three principal refractive indices where the crystal doesn't absorb by direct transitions, moved up by 0.38 eV to HSE06's gap. The lattice's part is left out.

Up to 2.23 eV the mean permittivity fits Sellmeier's form n² = 2.4308 + 2.4165 λ²/(λ² − 0.07211), with λ in µm, and misses by 3.4e-04 as a root mean square. From it come the group index, n − λ dn/dλ, and the dispersion of the group velocity, λ³/(2πc²) d²n/dλ². The lattice's part, which turns the dispersion negative in the infrared, is left out.

| Wavelength (nm) | Index | Group index | Dispersion (fs²/mm) |
| --- | --- | --- | --- |
| 589 | 2.341 | 2.683 | 1392 |
| 656 | 2.309 | 2.562 | 1086 |
| 1064 | 2.239 | 2.317 | 478 |
| 1550 | 2.219 | 2.253 | 296 |
| 2500 | 2.208 | 2.221 | 174 |

#### Excitons

The gap is indirect, so this is the exciton between the two band edges, and not the one that light makes directly. The band structure's run gave the edges' curvatures along x, y and z, as inverse masses in units of the free electron's: 0.504, 0.399, 0.735 for holes and 1.675, 1.213, 0.084 for electrons. Their means are 0.546 and 0.991, so the reduced mass is μ = 1/(0.546 + 0.991) = 0.651. With the electronic permittivity ε = 4.85, the hydrogen model binds an exciton by 13.606 eV × μ/ε² = 377 meV, at a radius of 0.529 Å × ε/μ = 3.9 Å. That radius is under 8 Å, the least at which the model is trusted here, so the number only says that the exciton is tightly bound.

#### As a solar absorber

A film of thickness d with a mirror behind it absorbs the share 1 − exp(−2αd) of each energy in the standard spectrum AM1.5G (ASTM G173, 1000 W/m²), which gives its short-circuit current J. Its dark current is taken as the emission of a perfect absorber with its gap of 2.9387 eV, without spin–orbit coupling, at 300 K: J₀ = 2πq (kT)³ (x² + 2x + 2) exp(−x)/(h³c²) = 1.54e-43 mA/cm², with q the electron's charge and x the gap over kT. So a weak edge lowers the current, and isn't allowed to raise the open-circuit voltage, V = kT ln(J/J₀ + 1)/q. The efficiency is the greatest power on the diode's curve, J × V × the fill factor, over the sunlight's. All the sunlight above the gap would give 2.2 mA/cm² and 5.4%, which is Shockley and Queisser's limit. Defects, reflection and transport are left out.

| Thickness (nm) | J (mA/cm²) | Share of the light above the gap (%) | V (V) | Fill factor | Efficiency (%) |
| --- | --- | --- | --- | --- | --- |
| 50 | 0.74 | 33 | 2.541 | 0.944 | 1.8 |
| 100 | 1.13 | 51 | 2.552 | 0.944 | 2.7 |
| 200 | 1.51 | 68 | 2.559 | 0.944 | 3.6 |
| 500 | 1.81 | 82 | 2.564 | 0.944 | 4.4 |
| 1000 | 1.92 | 87 | 2.565 | 0.944 | 4.6 |
| 2000 | 1.98 | 89 | 2.566 | 0.944 | 4.8 |
| 5000 | 2.02 | 91 | 2.567 | 0.944 | 4.9 |

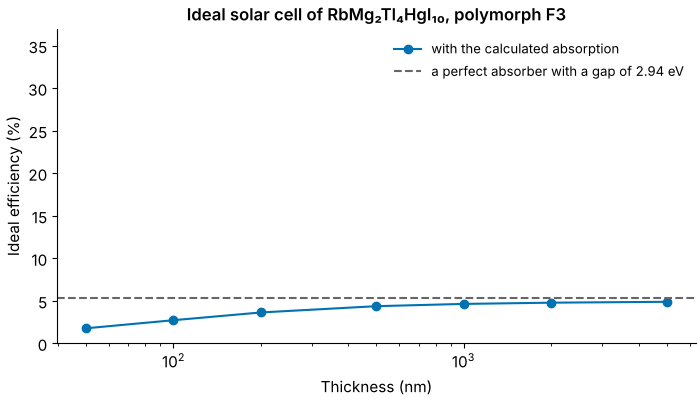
An ideal solar cell's efficiency against the film's thickness, with two passes of the light and a perfect absorber's dark current.

#### Error bars

Each value was found again from the coarser mesh's spectrum, and with the gap raised by its own error bar. Its error bar is the root of the sum of the two changes' squares. That covers the sampling of the Brillouin zone alone, and not along a₃, where both meshes have the same count. The last column has each value with r²SCAN+rVV10's own gap, and so shows how much it hangs on the functional. Neither covers excitons, local fields or the lattice's motion.

|  | Finer mesh | Coarser mesh | Gap raised by its error bar | ± | With no shift |
| --- | --- | --- | --- | --- | --- |
| Mean electronic permittivity after the shift | 4.847 | 4.859 | 4.764 | 0.084 | 5.100 |
| Least principal permittivity | 4.718 | 4.731 | 4.640 | 0.079 | 4.955 |
| Greatest principal permittivity | 5.042 | 5.067 | 4.951 | 0.094 | 5.320 |
| Mean index at 589 nm | 2.3407 | 2.3453 | 2.3101 | 0.0309 | 2.4417 |
| Birefringence at 589 nm without local fields | 0.1114 | 0.1164 | 0.1038 | 0.0091 | 0.1438 |
| Abbe number | 10.8 | 10.5 | 11.9 | 1.1 | – |
| Energy at which absorption first reaches 1 per µm (eV) | 3.009 | 2.979 | 3.143 | 0.138 | 2.635 |
| Absorption 0.5 eV above the least direct gap (1/µm) | 5.80 | 5.72 | 6.04 | 0.25 | 5.14 |
| Absorption 1 eV above the least direct gap (1/µm) | 20.90 | 18.34 | 21.65 | 2.67 | 18.81 |
| Ideal solar efficiency of a 500 nm film (%) | 4.37 | 4.57 | 3.07 | 1.32 | 9.55 |
| Ideal solar efficiency of a 2 µm film (%) | 4.78 | 4.93 | 3.30 | 1.49 | 10.36 |
| Solar limit of a perfect absorber with the same gap (%) | 5.36 | 5.36 | 3.76 | 1.60 | 11.40 |
| Reflectance at 589 nm (%) | 16.10 | 16.17 | 15.66 | 0.45 | 17.54 |

The error bar of HSE06's gaps is the 0.1359 eV between its two meshes, and covers the mesh alone.

#### Limits

The shift rests on HSE06. Another hybrid can give another gap, which the error bars don't cover.

The exciton's radius is too small for the hydrogen model, so its binding is only a rough size.

Local fields differ between the axes, so they can change the birefringence by far more than its error bar here. A self-consistent response to a field includes them, and this spectrum doesn't.

The search for the band edges of F3-1 (P1) left out the spectrum's 2×2×2 mesh, which has a higher valence top and a lower conduction bottom. These are VASP's levels there in r²SCAN+rVV10.

```
 k-point     8 :       0.5000    0.5000    0.5000
  band No.  band energies     occupation
    162       1.2478      2.00000
    163       1.2798      2.00000
    164       3.7533      0.00000
    165       4.3791      0.00000
 k-point     4 :       0.5000    0.5000    0.0000
  band No.  band energies     occupation
    162       1.2443      2.00000
    163       1.2692      2.00000
    164       3.7222      0.00000
    165       4.6527      0.00000
```

With them the gap is 3.7222 − 1.2798 = 2.442 eV and not 2.562, so HSE06's gap or the shift may be off by about as much.

```

mean index at 589 nm: 2.351, not 2.341 (0.4% more)
local fields are still left out, and the other values, tables and pictures keep the first bands
wall time: 819 s on 16 CPU cores (Intel(R) Xeon(R) Processor)
```

Further known sources of error: the limited number of empty bands.

## Carrier masses of RbMg2Tl4HgI10 (F3)

The bands are VASP's, in r²SCAN, with a Hubbard U where the polymorph has one.

The values are those of one ordering, F3-1, which stands for 90% of the polymorph at 300 K. The other orderings are left out, and so is the scattering by disorder.

### The bands

The cell, in Å, is the one relaxed in r²SCAN+rVV10, with 36 atoms. Tensors below are in its Cartesian frame, directions in square brackets are the nearest short multiples of its vectors, within 8°, and k-points are fractions of its reciprocal vectors.

```
   10.5530    -0.0032     0.0038
    2.4129    10.2908    -0.0005
    0.0990     0.0281    12.9300
```

The density was found in r²SCAN without spin–orbit coupling, in VASP, with plane waves to 500 eV on a 3×3×2 mesh. rVV10, which serves the forces, is left out. The last run stopped on the change in energy, with the density's residual still at 0.026.

VASP printed these iterations, with the energy, its change and the residuals:

```
       N       E                     dE             d eps       ncg     rms          rms(c)
DAV:   1    -0.109818551012E+04   -0.10982E+04   -0.88154E+00  6135   0.184E+01    0.573E+00
DAV:   2    -0.109803812783E+04    0.14738E+00   -0.26933E+00  6435   0.601E+00    0.483E+00
DAV:   3    -0.109793728840E+04    0.10084E+00   -0.23796E-01  7320   0.209E+00    0.412E+00
DAV:   4    -0.109788859801E+04    0.48690E-01   -0.84877E-02  7230   0.835E-01    0.399E+00
DAV:   5    -0.109781434969E+04    0.74248E-01   -0.55760E-02  6450   0.161E+00    0.119E+00
DAV:   6    -0.109781293363E+04    0.14161E-02   -0.76475E-02  6720   0.638E-01    0.926E-01
DAV:   7    -0.109781328647E+04   -0.35284E-03   -0.11382E-02  6720   0.321E-01    0.362E-01
DAV:   8    -0.109781239971E+04    0.88676E-03   -0.21845E-03  5370   0.275E-01    0.342E-01
DAV:   9    -0.109781260183E+04   -0.20212E-03   -0.15197E-03  6360   0.112E-01    0.473E-01
DAV:  10    -0.109781258468E+04    0.17149E-04   -0.30361E-04  4275   0.739E-02    0.265E-01
DAV:  11    -0.109781258873E+04   -0.40501E-05   -0.63081E-05  2865   0.396E-02
   1 F= -.10978126E+04 E0= -.10978126E+04  d E =-.887971E-31
```

Transport needs the bands' slopes within a few kT of each edge, which a uniform mesh smooths over where a valley is narrow. So the levels were found on a 4×4×4 mesh, and its spacing was then halved, up to three times, wherever a band bends sharply near an edge. That gave 62 distinct k-points, 36 of them on the uniform mesh. 30 valence and 4 conduction bands come within 1.2 eV of the edges, and BoltzTraP2 fitted each by a Fourier series that reaches 95 Å in real space. The density, the levels and the fit took 2212 s on 60 CPUs (Intel Xeon).

These are the levels in eV that VASP returned at those k-points, beginning with the nearest to either edge. V1 is the highest valence level and C1 the lowest conduction level.

| k | V3 | V2 | V1 | C1 | C2 | C3 |
| --- | --- | --- | --- | --- | --- | --- |
| (0.5, 0.5, 0) | 1.2113 | 1.2563 | 1.2806 | 3.7525 | 4.6946 | 4.7097 |
| (0.5, 0.5, 0.5) | 1.1795 | 1.2601 | 1.2913 | 3.7820 | 4.4250 | 4.6700 |
| (0.5, 0.5, 0.125) | 1.2075 | 1.2428 | 1.2843 | 3.7566 | 4.6375 | 4.7106 |
| (0, 0, 0) | 1.1553 | 1.1856 | 1.2873 | 4.0941 | 4.5411 | 4.8053 |
| (0.5, 0.5, 0.375) | 1.1871 | 1.2520 | 1.2867 | 3.7775 | 4.4545 | 4.6790 |
| (0.5, 0.5, 0.25) | 1.2032 | 1.2241 | 1.2859 | 3.7669 | 4.5354 | 4.6976 |
| (0.5, 0.375, 0.5) | 1.1746 | 1.2354 | 1.2833 | 3.8193 | 4.4689 | 4.7037 |
| (0.375, 0.5, 0.5) | 1.1657 | 1.2378 | 1.2824 | 3.8195 | 4.4689 | 4.7017 |
| (0.5, 0.375, 0.375) | 1.1744 | 1.2306 | 1.2818 | 3.8163 | 4.4976 | 4.7079 |
| (0.375, 0.375, 0.375) | 1.1677 | 1.2296 | 1.2763 | 3.8740 | 4.4841 | 4.7105 |
| (0.375, 0.5, −0.375) | 1.1694 | 1.2420 | 1.2761 | 3.8165 | 4.4965 | 4.7083 |
| (0.375, 0.375, 0.5) | 1.1667 | 1.2445 | 1.2756 | 3.8766 | 4.4578 | 4.7083 |
| (0.5, 0.375, 0.25) | 1.1813 | 1.2174 | 1.2753 | 3.8085 | 4.5735 | 4.7183 |
| (0.375, 0.375, 0.25) | 1.1775 | 1.2040 | 1.2740 | 3.8676 | 4.5547 | 4.7141 |
| (0.375, 0.5, 0.375) | 1.1674 | 1.2339 | 1.2719 | 3.8160 | 4.4942 | 4.7090 |
| (0.5, 0.375, −0.375) | 1.1788 | 1.2359 | 1.2703 | 3.8154 | 4.4939 | 4.7122 |
| (0.375, 0.375, 0.125) | 1.1849 | 1.2066 | 1.2698 | 3.8614 | 4.6287 | 4.7262 |
| (0.375, 0.375, −0.375) | 1.1715 | 1.2363 | 1.2696 | 3.8734 | 4.4845 | 4.7089 |
| (0.5, 0.375, 0.125) | 1.1927 | 1.2243 | 1.2695 | 3.8005 | 4.6677 | 4.7252 |
| (0.375, 0.375, −0.25) | 1.1854 | 1.1990 | 1.2671 | 3.8669 | 4.5537 | 4.7110 |
| (0.375, 0.5, −0.25) | 1.1858 | 1.2335 | 1.2650 | 3.8090 | 4.5695 | 4.7214 |
| (0.25, 0.5, 0.5) | 1.1364 | 1.1887 | 1.2649 | 3.9167 | 4.5932 | 4.7878 |
| (0.375, 0.375, 0) | 1.1887 | 1.2158 | 1.2646 | 3.8588 | 4.6508 | 4.7417 |
| (0.375, 0.375, −0.125) | 1.1871 | 1.2077 | 1.2645 | 3.8610 | 4.6267 | 4.7215 |
| (0.375, 0.5, 0.25) | 1.1898 | 1.2225 | 1.2642 | 3.8082 | 4.5675 | 4.7219 |
| (0.5, 0.375, 0) | 1.1990 | 1.2352 | 1.2627 | 3.7969 | 4.7097 | 4.7304 |
| (0.375, 0.5, 0.125) | 1.1998 | 1.2295 | 1.2617 | 3.8009 | 4.6618 | 4.7282 |
| (0.5, 0.375, −0.25) | 1.1846 | 1.2249 | 1.2617 | 3.8072 | 4.5657 | 4.7258 |
| (0.375, 0.5, −0.125) | 1.1936 | 1.2355 | 1.2607 | 3.8015 | 4.6604 | 4.7294 |
| (0.5, 0.375, −0.125) | 1.1972 | 1.2299 | 1.2605 | 3.7996 | 4.6574 | 4.7325 |
| (0.25, 0.25, 0.25) | 1.1537 | 1.1849 | 1.2594 | 4.0660 | 4.5695 | 4.8062 |
| (0.375, 0.5, 0) | 1.1992 | 1.2423 | 1.2577 | 3.7982 | 4.7087 | 4.7304 |
| (0.5, 0.25, 0.5) | 1.1582 | 1.1956 | 1.2567 | 3.9164 | 4.5900 | 4.7977 |
| (0, 0.25, 0.25) | 1.0975 | 1.1742 | 1.2542 | 4.1046 | 4.6858 | 4.8879 |
| (0.25, −0.25, −0.25) | 1.0939 | 1.1695 | 1.2533 | 3.9605 | 4.7702 | 4.9444 |
| (0.25, 0.25, 0) | 1.1281 | 1.1765 | 1.2532 | 4.0637 | 4.5954 | 4.8169 |
| (0.25, 0.25, 0.5) | 1.1310 | 1.1904 | 1.2523 | 4.0701 | 4.5354 | 4.7999 |
| (0, 0, 0.25) | 1.0987 | 1.1673 | 1.2516 | 4.1269 | 4.5878 | 4.8240 |
| (0, 0.25, 0) | 1.1499 | 1.1863 | 1.2490 | 4.0916 | 4.6763 | 4.8204 |
| (0.25, 0.25, −0.25) | 1.1371 | 1.1772 | 1.2488 | 4.0673 | 4.5795 | 4.7695 |
| (0.25, 0, 0) | 1.1412 | 1.1793 | 1.2467 | 4.0979 | 4.6773 | 4.8015 |
| (0.5, 0.25, 0.25) | 1.1546 | 1.1915 | 1.2465 | 3.9125 | 4.6711 | 4.7818 |
| (0.25, 0.5, −0.25) | 1.1626 | 1.2068 | 1.2464 | 3.9149 | 4.6625 | 4.7900 |
| (0.25, 0, 0.25) | 1.1138 | 1.1660 | 1.2447 | 4.1101 | 4.6812 | 4.8788 |
| (0, 0.5, 0.5) | 1.0769 | 1.1472 | 1.2397 | 4.0769 | 4.8728 | 4.9273 |
| (0.25, −0.25, 0.5) | 1.1003 | 1.1506 | 1.2366 | 3.9660 | 4.7774 | 4.9275 |
| (0.25, 0, −0.25) | 1.0985 | 1.1620 | 1.2339 | 4.1086 | 4.6957 | 4.8397 |
| (0.25, 0.5, 0.25) | 1.1649 | 1.1972 | 1.2307 | 3.9117 | 4.6630 | 4.7841 |
| (0.5, 0.25, 0) | 1.1672 | 1.1937 | 1.2268 | 3.9079 | 4.7528 | 4.7847 |
| (0.25, 0, 0.5) | 1.0925 | 1.1298 | 1.2260 | 4.1208 | 4.6984 | 4.9285 |
| (0, 0.25, −0.25) | 1.1056 | 1.1572 | 1.2239 | 4.1050 | 4.7041 | 4.8515 |
| (0, 0.5, 0.25) | 1.1046 | 1.1674 | 1.2229 | 4.0768 | 4.8629 | 4.8961 |
| (0.25, −0.25, 0.25) | 1.1091 | 1.1625 | 1.2218 | 3.9613 | 4.7719 | 4.9290 |
| (0, 0, 0.5) | 1.0459 | 1.0798 | 1.2213 | 4.1588 | 4.6320 | 4.9011 |
| (0.5, 0.25, −0.25) | 1.1601 | 1.2091 | 1.2213 | 3.9114 | 4.6567 | 4.8020 |
| (0.5, 0, 0.5) | 1.1238 | 1.1675 | 1.2211 | 4.0774 | 4.8185 | 4.9799 |
| (0, 0.25, 0.5) | 1.0888 | 1.1303 | 1.2190 | 4.1186 | 4.7101 | 4.9339 |
| (0.25, 0.5, 0) | 1.1745 | 1.2113 | 1.2182 | 3.9104 | 4.7420 | 4.7963 |
| (0.25, −0.25, 0) | 1.1319 | 1.1953 | 1.2144 | 3.9574 | 4.7876 | 4.8676 |
| (0.5, 0, 0.25) | 1.1189 | 1.1724 | 1.2013 | 4.0789 | 4.8327 | 4.9147 |
| (0, 0.5, 0) | 1.1366 | 1.1736 | 1.1980 | 4.0775 | 4.8018 | 4.9172 |
| (0.5, 0, 0) | 1.1290 | 1.1534 | 1.1899 | 4.0808 | 4.8156 | 4.8694 |

BoltzTraP2 returned 1.2912 eV for the valence band's top and 3.7530 eV for the conduction band's bottom. Their difference is a gap of 2.462 eV, against 2.561 eV in the run that relaxed the cell, which had rVV10 and other settings. A semilocal gap is too narrow, and a hybrid functional widens it by mixing in exact exchange. In separate runs in our DFT code, the dielectric-dependent hybrid of r²SCAN made this state's gap 1.135 eV wider than r²SCAN did, so for transport the two sides were moved that much further apart. That matters only for carriers that heat excites across it, and leaves the masses as they are.

A series can swing between its points, so 28 further k-points beside the edges were calculated and kept out of the fit:

| k | V1 calculated | V1 fitted | C1 calculated | C1 fitted |
| --- | --- | --- | --- | --- |
| (0.007, −0.018, −0.011) | 1.2871 | 1.2869 | 4.0938 | 4.0942 |
| (−0.039, −0.013, 0.028) | 1.2850 | 1.2852 | 4.0962 | 4.0969 |
| (−0.024, 0.048, −0.071) | 1.2813 | 1.2795 | 4.0948 | 4.0976 |
| (−0.102, 0.088, 0.057) | 1.2781 | 1.2712 | 4.0759 | 4.0857 |
| (0.257, 0.482, −0.011) | 1.2231 | 1.2232 | 3.9087 | 3.9086 |
| (0.211, 0.487, 0.028) | 1.2105 | 1.2114 | 3.9538 | 3.9529 |
| (0.226, −0.452, −0.071) | 1.2188 | 1.2155 | 3.9264 | 3.9268 |
| (0.148, −0.412, 0.057) | 1.2018 | 1.2007 | 3.9941 | 3.9969 |
| (0.257, 0.482, 0.489) | 1.2645 | 1.2656 | 3.9158 | 3.9157 |
| (0.211, 0.487, −0.472) | 1.2594 | 1.2598 | 3.9574 | 3.9570 |
| (0.226, −0.452, 0.429) | 1.2527 | 1.2508 | 3.9280 | 3.9294 |
| (0.148, −0.412, −0.443) | 1.2502 | 1.2487 | 3.9969 | 3.9998 |
| (−0.493, 0.232, −0.011) | 1.2211 | 1.2200 | 3.9241 | 3.9241 |
| (0.461, 0.237, 0.028) | 1.2295 | 1.2321 | 3.9357 | 3.9349 |
| (0.476, 0.298, −0.071) | 1.2402 | 1.2411 | 3.8685 | 3.8688 |
| (0.398, 0.338, 0.057) | 1.2633 | 1.2643 | 3.8730 | 3.8734 |
| (−0.493, 0.482, −0.011) | 1.2800 | 1.2799 | 3.7534 | 3.7534 |
| (0.461, 0.487, 0.028) | 1.2790 | 1.2792 | 3.7586 | 3.7585 |
| (0.476, −0.452, −0.071) | 1.2786 | 1.2772 | 3.7608 | 3.7609 |
| (0.398, −0.412, 0.057) | 1.2555 | 1.2469 | 3.7935 | 3.7934 |
| (−0.493, 0.482, 0.239) | 1.2862 | 1.2860 | 3.7669 | 3.7669 |
| (0.461, 0.487, 0.278) | 1.2845 | 1.2845 | 3.7749 | 3.7749 |
| (0.476, −0.452, 0.179) | 1.2780 | 1.2780 | 3.7668 | 3.7668 |
| (0.398, −0.412, 0.307) | 1.2560 | 1.2563 | 3.8057 | 3.8053 |
| (−0.493, 0.482, 0.489) | 1.2912 | 1.2912 | 3.7827 | 3.7827 |
| (0.461, 0.487, −0.472) | 1.2896 | 1.2898 | 3.7868 | 3.7867 |
| (0.476, −0.452, 0.429) | 1.2858 | 1.2857 | 3.7857 | 3.7857 |
| (0.398, −0.412, −0.443) | 1.2841 | 1.2802 | 3.8121 | 3.8120 |

Over all the bands, weighted by how near each level is to its edge, the root mean square miss is 2.8 meV. The series doesn't overshoot the calculated edges.

### Valleys and band edges

A valley is a minimum of a band's distance from the gap. Minima with a barrier of under 15 meV between them count as one valley, which is placed at a point of symmetry if it holds one, and its depth is that of its lowest point. These lie within 0.3 eV of their edge. Copies are those that symmetry makes, less any that are joined in that way, and more copies or bands hold more carriers at the same energy.

| Carriers | k | Depth (eV) | Copies | Bands |
| --- | --- | --- | --- | --- |
| holes | (0.5, 0.5, 0.5) | 0.000 | 1 | 1 |
| holes | (0, 0, 0) | 0.004 | 1 | 1 |
| holes | (0.5, 0.5, 0.5) | 0.031 | 1 | 1 |
| holes | (0.5, 0.5, 0) | 0.035 | 1 | 1 |
| holes | (0.5, 0.5, 0) | 0.080 | 1 | 1 |
| holes | (0.444, 0.472, −0.25) | 0.099 | 2 | 1 |
| holes | (0.389, 0.361, 0.306) | 0.165 | 2 | 1 |
| holes | (0, 0, 0) | 0.166 | 1 | 1 |
| holes | (0, 0.5, 0) | 0.227 | 1 | 1 |
| holes | (0, 0.5, 0) | 0.252 | 1 | 1 |
| electrons | (0.5, 0.5, 0) | 0.000 | 1 | 1 |

The highest valence band is 0.10 eV wide among the calculated points, and the lowest conduction band 0.41 eV.

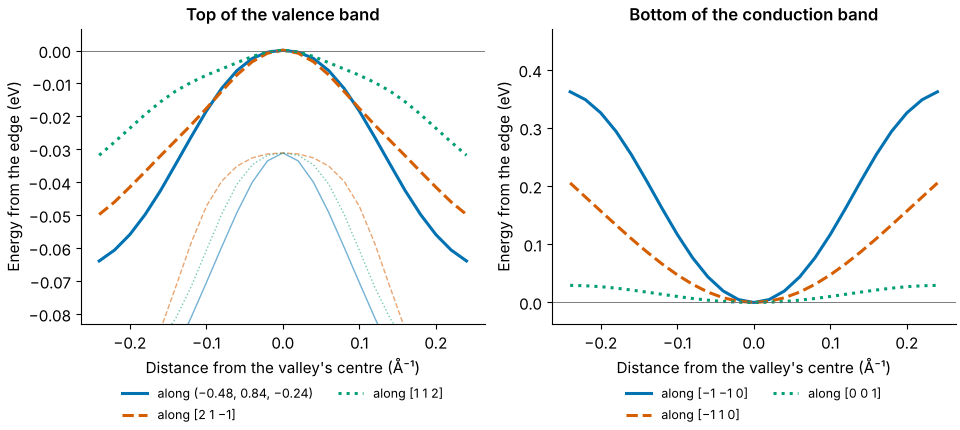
The interpolated bands of RbMg2Tl4HgI10 (F3) near each edge, in r²SCAN, along the three principal axes of that side's conductivity. Thick lines are the band at the edge, and thin ones any of the next three that come into view. The two panels have their own scales.

The band at the holes' edge, in eV from that edge, through k = (0.5, 0.5, 0.5):

| Distance (Å⁻¹) | Along (−0.48, 0.84, −0.24) | Along [2 1 −1] | Along [1 1 2] |
| --- | --- | --- | --- |
| −0.24 | −0.0639 | −0.0498 | −0.0318 |
| −0.22 | −0.0606 | −0.0460 | −0.0278 |
| −0.20 | −0.0559 | −0.0415 | −0.0236 |
| −0.18 | −0.0498 | −0.0368 | −0.0194 |
| −0.16 | −0.0426 | −0.0320 | −0.0156 |
| −0.14 | −0.0345 | −0.0273 | −0.0123 |
| −0.12 | −0.0263 | −0.0226 | −0.0097 |
| −0.10 | −0.0184 | −0.0176 | −0.0075 |
| −0.08 | −0.0115 | −0.0124 | −0.0056 |
| −0.06 | −0.0061 | −0.0074 | −0.0037 |
| −0.04 | −0.0024 | −0.0034 | −0.0018 |
| −0.02 | −0.0005 | −0.0008 | −0.0004 |
| 0.00 | 0.0001 | 0.0001 | 0.0001 |
| 0.02 | −0.0005 | −0.0008 | −0.0004 |
| 0.04 | −0.0024 | −0.0034 | −0.0018 |
| 0.06 | −0.0061 | −0.0074 | −0.0037 |
| 0.08 | −0.0115 | −0.0124 | −0.0056 |
| 0.10 | −0.0184 | −0.0176 | −0.0075 |
| 0.12 | −0.0263 | −0.0226 | −0.0097 |
| 0.14 | −0.0345 | −0.0273 | −0.0123 |
| 0.16 | −0.0426 | −0.0320 | −0.0156 |
| 0.18 | −0.0498 | −0.0368 | −0.0194 |
| 0.20 | −0.0559 | −0.0415 | −0.0236 |
| 0.22 | −0.0606 | −0.0460 | −0.0278 |
| 0.24 | −0.0639 | −0.0498 | −0.0318 |

Its rise is its mean move away from the gap at ±0.04 Å⁻¹, and a parabola has m/mₑ = 3.81 eV Å² × k² over that rise. These masses are the fitted series' at this one point, and the next section's average over all the warm carriers. A rise that is smaller than the fit's miss of 2.8 meV gives only a rough one.

| Along | Rise (meV) | Mass (mₑ) |
| --- | --- | --- |
| (−0.48, 0.84, −0.24) | 2.50 | 2.4 |
| [2 1 −1] | 3.50 | 1.7 |
| [1 1 2] | 1.90 | 3.2 |

The band at the electrons' edge, in eV from that edge, through k = (0.5, 0.5, 0):

| Distance (Å⁻¹) | Along [−1 −1 0] | Along [−1 1 0] | Along [0 0 1] |
| --- | --- | --- | --- |
| −0.24 | 0.3621 | 0.2052 | 0.0290 |
| −0.22 | 0.3485 | 0.1810 | 0.0283 |
| −0.20 | 0.3258 | 0.1568 | 0.0267 |
| −0.18 | 0.2939 | 0.1328 | 0.0242 |
| −0.16 | 0.2539 | 0.1093 | 0.0210 |
| −0.14 | 0.2087 | 0.0869 | 0.0174 |
| −0.12 | 0.1617 | 0.0660 | 0.0136 |
| −0.10 | 0.1166 | 0.0471 | 0.0099 |
| −0.08 | 0.0765 | 0.0308 | 0.0064 |
| −0.06 | 0.0436 | 0.0175 | 0.0035 |
| −0.04 | 0.0193 | 0.0076 | 0.0013 |
| −0.02 | 0.0045 | 0.0016 | 0.0000 |
| 0.00 | −0.0005 | −0.0005 | −0.0005 |
| 0.02 | 0.0045 | 0.0016 | 0.0000 |
| 0.04 | 0.0193 | 0.0076 | 0.0013 |
| 0.06 | 0.0436 | 0.0175 | 0.0035 |
| 0.08 | 0.0765 | 0.0308 | 0.0064 |
| 0.10 | 0.1166 | 0.0471 | 0.0099 |
| 0.12 | 0.1617 | 0.0660 | 0.0136 |
| 0.14 | 0.2087 | 0.0869 | 0.0174 |
| 0.16 | 0.2539 | 0.1093 | 0.0210 |
| 0.18 | 0.2939 | 0.1328 | 0.0242 |
| 0.20 | 0.3258 | 0.1568 | 0.0267 |
| 0.22 | 0.3485 | 0.1810 | 0.0283 |
| 0.24 | 0.3621 | 0.2052 | 0.0290 |

Its rises and masses are found in the same way. A rise that is smaller than the fit's miss gives only a rough mass.

| Along | Rise (meV) | Mass (mₑ) |
| --- | --- | --- |
| [−1 −1 0] | 19.80 | 0.31 |
| [−1 1 0] | 8.10 | 0.75 |
| [0 0 1] | 1.80 | 3.4 |

### Effective masses

The mass that counts for conduction averages over every valley and band that the carriers occupy. With one time τ between collisions, σ = ne²τ/m, so the calculated σ/τ and n give the tensor 1/m without any knowledge of τ.

For holes at 300 K, BoltzTraP2 returned these densities and conductivities, with σ/τ in 10¹⁶ S/(m s):

| Fermi level into the band (eV) | Holes per cm³ | xx | xy | xz | yy | yz | zz |
| --- | --- | --- | --- | --- | --- | --- | --- |
| −0.260 | 1.33×10¹⁶ | 0.0071 | −0.0018 | −0.0003 | 0.0085 | −0.0016 | 0.0050 |
| −0.240 | 2.89×10¹⁶ | 0.0153 | −0.0039 | −0.0007 | 0.0185 | −0.0035 | 0.0109 |
| −0.220 | 6.26×10¹⁶ | 0.0332 | −0.0084 | −0.0016 | 0.0401 | −0.0075 | 0.0236 |
| −0.200 | 1.36×10¹⁷ | 0.0719 | −0.0183 | −0.0035 | 0.0869 | −0.0162 | 0.0513 |
| −0.180 | 2.94×10¹⁷ | 0.1559 | −0.0396 | −0.0076 | 0.1884 | −0.0352 | 0.1111 |
| −0.160 | 6.37×10¹⁷ | 0.3377 | −0.0858 | −0.0165 | 0.4081 | −0.0762 | 0.2407 |
| −0.140 | 1.38×10¹⁸ | 0.7312 | −0.1858 | −0.0357 | 0.8836 | −0.1650 | 0.5212 |
| −0.120 | 2.99×10¹⁸ | 1.5809 | −0.4017 | −0.0772 | 1.9106 | −0.3569 | 1.1272 |
| −0.100 | 6.46×10¹⁸ | 3.4080 | −0.8658 | −0.1665 | 4.1197 | −0.7694 | 2.4311 |
| −0.080 | 1.39×10¹⁹ | 7.3006 | −1.8535 | −0.3567 | 8.8298 | −1.6488 | 5.2139 |
| −0.060 | 2.97×10¹⁹ | 15.4357 | −3.9130 | −0.7547 | 18.6875 | −3.4877 | 11.0495 |
| −0.040 | 6.24×10¹⁹ | 31.7904 | −8.0272 | −1.5561 | 38.5559 | −7.1860 | 22.8589 |

Between those rows, the 1.0×10¹⁷ holes per cm³ of a net doping of 10¹⁷ have this σ/τ, in the same unit:

```
    0.053002    -0.013472    -0.002590
   -0.013472     0.064043    -0.011964
   -0.002590    -0.011964     0.037770
```

Dividing by ne²/mₑ = 0.2818, also in that unit, gives 1/m in 1/mₑ:

```
    0.18809    -0.04781    -0.00919
   -0.04781     0.22727    -0.04246
   -0.00919    -0.04246     0.13404
```

Its principal masses are 3.7 along (−0.48, 0.84, −0.24), 5.7 along [2 1 −1] and 9.3 along [1 1 2]. The conductivity mass of grains side by side is their harmonic mean, 5.46 mₑ. The Fermi level lies 0.208 eV from the edge, inside the gap, where one parabolic band of free electrons would hold 8.07×10¹⁵ per cm³. The density-of-states mass is therefore (1.00×10¹⁷/8.07×10¹⁵)^(2/3) = 5.35 mₑ.

With four different tenths of the k-points left out of the fit, though never the two at the edges, the conductivity mass is 5.528, 5.771, 5.561 and 5.404. Its largest change, 0.31 mₑ, is taken as the error from the sampling.

For electrons at 300 K, BoltzTraP2 returned these densities and conductivities, with σ/τ in 10¹⁶ S/(m s):

| Fermi level into the band (eV) | Electrons per cm³ | xx | xy | xz | yy | yz | zz |
| --- | --- | --- | --- | --- | --- | --- | --- |
| −0.200 | 1.24×10¹⁶ | 0.0772 | 0.0315 | 0.0001 | 0.0614 | −0.0001 | 0.0022 |
| −0.180 | 2.68×10¹⁶ | 0.1673 | 0.0682 | 0.0001 | 0.1331 | −0.0003 | 0.0047 |
| −0.160 | 5.81×10¹⁶ | 0.3626 | 0.1478 | 0.0003 | 0.2885 | −0.0006 | 0.0102 |
| −0.140 | 1.26×10¹⁷ | 0.7853 | 0.3201 | 0.0007 | 0.6248 | −0.0013 | 0.0221 |
| −0.120 | 2.72×10¹⁷ | 1.6990 | 0.6926 | 0.0015 | 1.3517 | −0.0027 | 0.0477 |
| −0.100 | 5.88×10¹⁷ | 3.6679 | 1.4954 | 0.0032 | 2.9180 | −0.0058 | 0.1026 |
| −0.080 | 1.26×10¹⁸ | 7.8811 | 3.2142 | 0.0068 | 6.2698 | −0.0124 | 0.2184 |
| −0.060 | 2.69×10¹⁸ | 16.7696 | 6.8438 | 0.0145 | 13.3402 | −0.0260 | 0.4562 |
| −0.040 | 5.63×10¹⁸ | 34.9912 | 14.2992 | 0.0302 | 27.8322 | −0.0521 | 0.9161 |
| −0.020 | 1.14×10¹⁹ | 70.4002 | 28.8420 | 0.0608 | 55.9854 | −0.0971 | 1.7104 |
| 0.000 | 2.18×10¹⁹ | 133.3980 | 54.8837 | 0.1148 | 106.0530 | −0.1600 | 2.8350 |
| +0.020 | 3.85×10¹⁹ | 232.5600 | 96.2688 | 0.1967 | 184.8240 | −0.2226 | 3.9969 |
| +0.040 | 6.22×10¹⁹ | 368.3530 | 153.6290 | 0.3000 | 292.6730 | −0.2558 | 4.7206 |
| +0.060 | 9.21×10¹⁹ | 531.6580 | 223.5050 | 0.4068 | 422.4400 | −0.2448 | 4.7706 |

Between those rows, the 1.0×10¹⁷ electrons per cm³ of a net doping of 10¹⁷ have this σ/τ, in the same unit:

```
    0.6242     0.2544     0.0005
    0.2544     0.4966    -0.0010
    0.0005    -0.0010     0.0176
```

Dividing by ne²/mₑ = 0.2818, also in that unit, gives 1/m in 1/mₑ:

```
    2.215     0.903     0.002
    0.903     1.762    -0.004
    0.002    -0.004     0.062
```

Its principal masses are 0.34 along [1 1 0], 0.95 along [−1 1 0] and 16 along [0 0 1]. The conductivity mass of grains side by side is their harmonic mean, 0.743 mₑ. The Fermi level lies 0.146 eV from the edge, inside the gap, where one parabolic band of free electrons would hold 8.86×10¹⁶ per cm³. The density-of-states mass is therefore (1.00×10¹⁷/8.86×10¹⁶)^(2/3) = 1.08 mₑ.

With four different tenths of the k-points left out of the fit, though never the two at the edges, the conductivity mass is 0.7411, 0.7413, 0.7409 and 0.7398. Its largest change, 0.0028 mₑ, is taken as the error from the sampling. BoltzTraP2's four fits and sums, for both carriers, took 20 s on 4 CPUs (Intel Xeon @ 2.80GHz).

Hotter carriers reach further from the edge, where a band is no longer a parabola and other valleys begin:

| Carriers | T (K) | Lightest | Middle | Heaviest | Conductivity mass | Density-of-states mass |
| --- | --- | --- | --- | --- | --- | --- |
| holes | 300 | 3.75 | 5.72 | 9.28 | 5.46 | 5.35 |
| holes | 600 | 7.24 | 9.45 | 13.9 | 9.50 | 5.47 |
| holes | 900 | 11.1 | 13.0 | 18.0 | 13.5 | 5.34 |
| electrons | 300 | 0.342 | 0.945 | 16.0 | 0.743 | 1.08 |
| electrons | 600 | 0.400 | 1.14 | over 30 | 0.882 | 1.05 |
| electrons | 900 | 0.500 | 1.42 | over 30 | 1.11 | 1.03 |

### The undoped crystal

A band holds carriers as N = 2(m kT/2πħ²)^(3/2) levels at its edge would, with m the density-of-states mass above. Heat then excites nᵢ = √(N_c N_v) exp(−E_g/2kT) of each kind. The gap is 2.462 + 1.135 = 3.597 eV, with the correction from the dielectric-dependent hybrid of r²SCAN, and is kept at its value for atoms at rest. Hybrids differ in how much exact exchange they mix in, and so in the gap. In the calculation of this polymorph's optics, HSE06 widens it by 2.939 − 2.562 = 0.377 eV. That would multiply nᵢ at 300 K by exp((1.135 − 0.377) eV/2kT), which is about 2.3×10⁶, and shows how uncertain nᵢ is.

| T (K) | N_c (per cm³) | N_v (per cm³) | E_g/2kT | nᵢ (per cm³) | Fermi level above the valence top (eV) |
| --- | --- | --- | --- | --- | --- |
| 300 | 2.83×10¹⁹ | 3.11×10²⁰ | 69.56 | 5.76×10⁻¹¹ | 1.829 |
| 600 | 7.66×10¹⁹ | 9.07×10²⁰ | 34.78 | 2.07×10⁵ | 1.862 |
| 900 | 1.37×10²⁰ | 1.61×10²¹ | 23.19 | 3.99×10¹⁰ | 1.894 |

### The Hall effect

With one kind of carrier alone, a Hall measurement gives n/r in place of the carriers' density n. With one time between collisions, the factor r is 1 for a single parabolic band, and departs from it where bands are warped or where light and heavy carriers conduct together. The sums were taken on a mesh of 49×49×45. For each carrier, S is the sum of v²(−∂f/∂E) along an axis, in 1/mₑ, and A is that of the slopes times the band's curvature in the plane of two axes, in 1/mₑ². For a field along axis 3, r₃ = A₁₂/(S₁S₂), and likewise for the others. None is given where the carriers would have to move along an axis with a mass over 3, since they would hop. A time that changes with energy would raise r. The fit and these sums took 10 s on 16 CPUs (AMD EPYC).

For electrons, axes 1, 2 and 3 lie along [−1 −1 0], [−1 1 0] and [0 0 1].

| T (K) | Per cm³ | S₁ | S₂ | S₃ | A₂₃ | A₁₃ | A₁₂ | r₃ |
| --- | --- | --- | --- | --- | --- | --- | --- | --- |
| 300 | 10¹⁷ | 2.919 | 1.058 | 0.06230 | 0.08093 | 0.2039 | 3.120 | 1.01 |
| 300 | 10¹⁹ | 2.898 | 1.045 | 0.05431 | 0.07085 | 0.1784 | 3.060 | 1.01 |
| 300 | 10²⁰ | 2.707 | 0.9434 | 0.01666 | 0.02288 | 0.05774 | 2.587 | 1.01 |
| 600 | 10¹⁷ | 2.498 | 0.8799 | 0.02377 | 0.03030 | 0.07812 | 2.341 | 1.07 |
| 600 | 10¹⁹ | 2.477 | 0.8714 | 0.02200 | 0.02797 | 0.07234 | 2.304 | 1.07 |
| 600 | 10²⁰ | 2.280 | 0.7940 | 0.01133 | 0.01341 | 0.03675 | 1.972 | 1.09 |
| 900 | 10¹⁷ | 1.998 | 0.7030 | 0.01329 | 0.01410 | 0.03982 | 1.706 | 1.21 |
| 900 | 10¹⁹ | 1.978 | 0.6959 | 0.01269 | 0.01323 | 0.03774 | 1.679 | 1.22 |
| 900 | 10²⁰ | 1.795 | 0.6309 | 0.008760 | 0.007163 | 0.02343 | 1.441 | 1.27 |

### Limits

A mass's error bar is its largest change when a tenth of the k-points is left out of the fit. That covers the sampling alone, and not the functional or the model. Along [0 0 1] the electrons' mass is over 3, so their motion that way would be by hopping, and band transport's values along it aren't to be believed. Spin–orbit coupling is left out of F3-1, though heavy elements make up much of a band edge in the run that relaxed the cell, so that side's mass is uncertain. No Boltzmann mobility is given for holes. The holes' conductivity mass is over 3 electron masses, so they would go only about an atomic spacing between collisions, and band transport doesn't describe them. No Boltzmann mobility is given for electrons. It would need the static permittivity and the elastic constants of this cell from DFT. Whether the crystal can be doped is a question for its defects.

## Thermoelectric transport in RbMg2Tl4HgI10 (F3)

The bands are VASP's, in r²SCAN, with a Hubbard U where the polymorph has one.

The values are those of one ordering, F3-1, which stands for 90% of the polymorph at 300 K. The other orderings are left out, and so is the scattering by disorder. The bands, and any rates of scattering, are those of the calculation of the carriers.

### From the bands alone

The Seebeck coefficient S is the mean entropy that a carrier takes with it, over its charge. It depends on how the time between collisions changes with energy, and not on its size, so with few carriers, all of one kind, the bands nearly settle it. Rigid bands are filled to each doping. Two simple models show how much it hangs on the scattering: one time for all carriers, and a rate in proportion to the density of states, as sound waves give. σ/τ is the conductivity for each second of that one time. A mean S is tr(σS)/tr σ, in which each direction counts by its conductivity, so off-diagonal terms can put it outside the three entries shown. The second model's rate can turn the sign of S, which is that model's doing and no prediction. Where heat excites about as many carriers as the doping gives, electrons and holes cancel in S, which then hangs on the gap and on the ratio of their times.

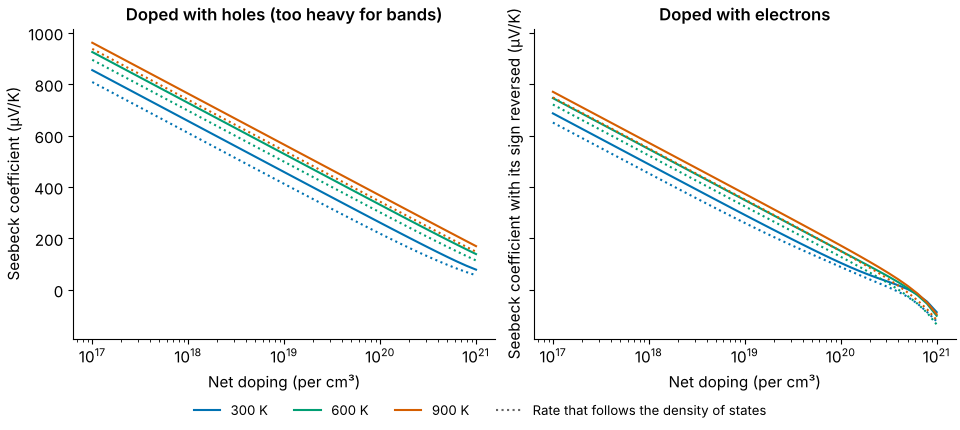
The Seebeck coefficient of RbMg2Tl4HgI10 (F3) from its bands alone, for grains side by side. Solid lines give every carrier the same time between collisions, and dotted ones a rate of scattering in proportion to the density of states. Where the carriers are too heavy for bands, the values are only formal.

With holes, which are too heavy for band transport, so that these are formal values, BoltzTraP2's sums give the following, with S in μV/K:

| T (K) | Net doping per cm³ | Fermi level into the band (eV) | S xx | S yy | S zz | Mean S | Mean S in the second model | σ/τ (S/(m s)) |
| --- | --- | --- | --- | --- | --- | --- | --- | --- |
| 300 | 10¹⁷ | −0.208 | +857 | +854 | +863 | +855 | +809 | 5.16×10¹⁴ |
| 300 | 3×10¹⁷ | −0.179 | +762 | +760 | +768 | +760 | +714 | 1.55×10¹⁵ |
| 300 | 10¹⁸ | −0.148 | +658 | +656 | +665 | +657 | +610 | 5.16×10¹⁵ |
| 300 | 3×10¹⁸ | −0.120 | +564 | +561 | +570 | +562 | +516 | 1.55×10¹⁶ |
| 300 | 10¹⁹ | −0.089 | +460 | +458 | +466 | +458 | +412 | 5.13×10¹⁶ |
| 300 | 3×10¹⁹ | −0.060 | +366 | +363 | +372 | +364 | +319 | 1.52×10¹⁷ |
| 300 | 10²⁰ | −0.027 | +265 | +260 | +269 | +261 | +219 | 4.87×10¹⁷ |
| 300 | 3×10²⁰ | +0.006 | +176 | +168 | +177 | +170 | +133 | 1.31×10¹⁸ |
| 300 | 10²¹ | +0.054 | +88 | +70 | +92 | +79 | +57 | 3.09×10¹⁸ |
| 600 | 10¹⁷ | −0.471 | +929 | +916 | +943 | +925 | +895 | 2.97×10¹⁴ |
| 600 | 3×10¹⁷ | −0.414 | +835 | +821 | +848 | +831 | +801 | 8.90×10¹⁴ |
| 600 | 10¹⁸ | −0.352 | +731 | +718 | +745 | +727 | +697 | 2.97×10¹⁵ |
| 600 | 3×10¹⁸ | −0.295 | +636 | +623 | +650 | +633 | +602 | 8.89×10¹⁵ |
| 600 | 10¹⁹ | −0.233 | +532 | +519 | +546 | +529 | +499 | 2.96×10¹⁶ |
| 600 | 3×10¹⁹ | −0.176 | +438 | +425 | +452 | +434 | +404 | 8.83×10¹⁶ |
| 600 | 10²⁰ | −0.112 | +335 | +321 | +349 | +331 | +301 | 2.89×10¹⁷ |
| 600 | 3×10²⁰ | −0.051 | +241 | +227 | +256 | +238 | +209 | 8.21×10¹⁷ |
| 600 | 10²¹ | +0.025 | +142 | +125 | +160 | +139 | +114 | 2.31×10¹⁸ |
| 900 | 10¹⁷ | −0.751 | +964 | +953 | +976 | +962 | +938 | 2.09×10¹⁴ |
| 900 | 3×10¹⁷ | −0.666 | +869 | +858 | +881 | +867 | +843 | 6.27×10¹⁴ |
| 900 | 10¹⁸ | −0.573 | +765 | +755 | +778 | +763 | +739 | 2.09×10¹⁵ |
| 900 | 3×10¹⁸ | −0.487 | +671 | +660 | +683 | +669 | +645 | 6.27×10¹⁵ |
| 900 | 10¹⁹ | −0.394 | +567 | +556 | +579 | +565 | +541 | 2.09×10¹⁶ |
| 900 | 3×10¹⁹ | −0.308 | +472 | +462 | +485 | +470 | +446 | 6.24×10¹⁶ |
| 900 | 10²⁰ | −0.214 | +369 | +358 | +381 | +367 | +343 | 2.05×10¹⁷ |
| 900 | 3×10²⁰ | −0.125 | +274 | +263 | +287 | +272 | +249 | 5.95×10¹⁷ |
| 900 | 10²¹ | −0.019 | +171 | +161 | +183 | +170 | +148 | 1.76×10¹⁸ |

With four different tenths of the k-points left out of the fit, the mean S at 300 K and 10¹⁹ holes per cm³ is +458.1, +457.2, +457.2 and +458.6.

With electrons, BoltzTraP2's sums give the following, with S in μV/K:

| T (K) | Net doping per cm³ | Fermi level into the band (eV) | S xx | S yy | S zz | Mean S | Mean S in the second model | σ/τ (S/(m s)) |
| --- | --- | --- | --- | --- | --- | --- | --- | --- |
| 300 | 10¹⁷ | −0.146 | −687 | −687 | −591 | −687 | −651 | 3.79×10¹⁵ |
| 300 | 3×10¹⁷ | −0.117 | −593 | −592 | −496 | −592 | −556 | 1.14×10¹⁶ |
| 300 | 10¹⁸ | −0.086 | −489 | −489 | −393 | −488 | −453 | 3.79×10¹⁶ |
| 300 | 3×10¹⁸ | −0.057 | −395 | −394 | −298 | −394 | −360 | 1.13×10¹⁷ |
| 300 | 10¹⁹ | −0.024 | −292 | −292 | −193 | −292 | −260 | 3.75×10¹⁷ |
| 300 | 3×10¹⁹ | +0.011 | −200 | −200 | −94 | −200 | −175 | 1.10×10¹⁸ |
| 300 | 10²⁰ | +0.065 | −105 | −105 | +16 | −105 | −89 | 3.44×10¹⁸ |
| 300 | 3×10²⁰ | +0.161 | −33 | −35 | +39 | −34 | −13 | 8.21×10¹⁸ |
| 300 | 10²¹ | +0.332 | +89 | +80 | −80 | +87 | +123 | 5.91×10¹⁸ |
| 600 | 10¹⁷ | −0.343 | −746 | −747 | −653 | −746 | −721 | 3.20×10¹⁵ |
| 600 | 3×10¹⁷ | −0.286 | −651 | −652 | −558 | −651 | −626 | 9.58×10¹⁵ |
| 600 | 10¹⁸ | −0.224 | −547 | −548 | −454 | −548 | −523 | 3.19×10¹⁶ |
| 600 | 3×10¹⁸ | −0.167 | −453 | −454 | −360 | −453 | −428 | 9.56×10¹⁶ |
| 600 | 10¹⁹ | −0.103 | −349 | −350 | −256 | −349 | −325 | 3.17×10¹⁷ |
| 600 | 3×10¹⁹ | −0.041 | −254 | −256 | −160 | −255 | −231 | 9.32×10¹⁷ |
| 600 | 10²⁰ | +0.039 | −151 | −152 | −62 | −151 | −129 | 2.90×10¹⁸ |
| 600 | 3×10²⁰ | +0.146 | −55 | −58 | −80 | −56 | −30 | 6.75×10¹⁸ |
| 600 | 10²¹ | +0.339 | +102 | +96 | −41 | +101 | +135 | 5.19×10¹⁸ |
| 900 | 10¹⁷ | −0.560 | −770 | −772 | −719 | −771 | −749 | 2.55×10¹⁵ |
| 900 | 3×10¹⁷ | −0.475 | −676 | −677 | −626 | −676 | −654 | 7.65×10¹⁵ |
| 900 | 10¹⁸ | −0.381 | −572 | −574 | −522 | −572 | −550 | 2.55×10¹⁶ |
| 900 | 3×10¹⁸ | −0.296 | −477 | −479 | −428 | −478 | −456 | 7.63×10¹⁶ |
| 900 | 10¹⁹ | −0.201 | −373 | −375 | −325 | −374 | −352 | 2.52×10¹⁷ |
| 900 | 3×10¹⁹ | −0.111 | −278 | −280 | −235 | −278 | −257 | 7.41×10¹⁷ |
| 900 | 10²⁰ | −0.003 | −172 | −174 | −151 | −172 | −151 | 2.29×10¹⁸ |
| 900 | 3×10²⁰ | +0.122 | −70 | −73 | −140 | −70 | −46 | 5.30×10¹⁸ |
| 900 | 10²¹ | +0.351 | +96 | +88 | −103 | +95 | +117 | 4.48×10¹⁸ |

With four different tenths of the k-points left out of the fit, the mean S at 300 K and 10¹⁹ electrons per cm³ is −291.1, −291.4, −291.2 and −290.6.

### Limits

The error bar on a Seebeck coefficient from the bands alone is its largest change when a tenth of the k-points is left out of the fit. That covers the sampling alone, and not the functional or the model. Along [0 0 1] the electrons' mass is over 3, so their motion that way would be by hopping, and band transport's values along it aren't to be believed. Spin–orbit coupling is left out of F3-1, though heavy elements make up much of a band edge in the run that relaxed the cell, so that side's mass is uncertain. No power factor is given for holes. The holes' conductivity mass is over 3 electron masses, so they would go only about an atomic spacing between collisions, and band transport doesn't describe them. No power factor is given for electrons. It would need the static permittivity and the elastic constants of this cell from DFT. The holes are so heavy that they may hop, and the Seebeck coefficient of a band then doesn't apply. The bands are taken as rigid, and as they are at 0 K. Whether the crystal can be doped so far, or survives these temperatures, isn't decided here.
